# Simulated properties of Fe5Pd4O2F14, polymorph S7

The nominal charges in Fe5Pd4O2F14 are Fe +2, Pd +2, O -2 and F -1. A structure search gave the polymorphs and their orderings their names. “The learned potential” is the interatomic potential of that search. Our DFT code, like VASP, is a plane-wave DFT code. These logs supplement a report on the compound, whose other calculations supply the inputs that aren't derived here.

S7, an ordered state, as relaxed in r²SCAN+rVV10 with no U, in fractional coordinates:
P1; a 5.390, b 5.401, c 26.878, α 88.3, β 86.3, γ 61.5
Fe 0.044 0.193 0.617
Fe 0.529 0.863 0.901
Fe 0.979 0.026 0.110
Fe 0.539 0.672 0.403
Fe 0.648 0.871 0.687
Fe 0.267 0.374 0.254
Fe 0.630 0.706 0.181
Fe 0.927 0.186 0.831
Fe 0.288 0.528 0.759
Fe 0.893 0.031 0.329
Pd 0.842 0.089 0.003
Pd 0.209 0.998 0.511
Pd 0.345 0.088 0.007
Pd 0.712 0.996 0.512
Pd 0.842 0.585 0.009
Pd 0.217 0.495 0.510
Pd 0.711 0.498 0.513
Pd 0.338 0.600 0.006
O 0.686 0.903 0.960
O 0.869 0.172 0.559
O 0.552 0.823 0.465
O 0.000 0.239 0.054
F 0.685 0.322 0.776
F 0.042 0.198 0.279
F 0.504 0.248 0.311
F 0.725 0.872 0.120
F 0.363 0.800 0.722
F 0.645 0.113 0.866
F 0.278 0.840 0.354
F 0.706 0.373 0.143
F 0.409 0.271 0.701
F 0.213 0.256 0.796
F 0.932 0.941 0.652
F 0.139 0.111 0.893
F 0.822 0.313 0.381
F 0.254 0.651 0.080
F 0.829 0.477 0.664
F 0.986 0.717 0.287
F 0.167 0.786 0.816
F 0.026 0.521 0.196
F 0.549 0.042 0.218
F 0.156 0.463 0.583
F 0.483 0.571 0.235
F 0.891 0.736 0.742
F 0.435 0.946 0.625
F 0.415 0.590 0.933
F 0.236 0.929 0.160
F 0.769 0.840 0.378
F 0.294 0.523 0.436
F 0.749 0.579 0.854
Fe has 5 or 6 O/F at 1.88–2.01 Å; Pd has 2 O/F at 1.99–2.05 Å.
By those neighbours, the Fe polyhedra share corners with one another and form sheets; the Pd polyhedra share corners with one another and form isolated groups and sheets. All the bonds between cations and anions together form a three-dimensional network.

A calculation below may use another cell or other axes, or relax the structure again.

## Magnetism of Fe5Pd4O2F14, polymorph S7

These runs look for the magnetic ground state. They fix a Hubbard U, try several fillings of the open shells, and go on to compare spin orders where there are any to compare.

Starting structure, polymorph S7, as r²SCAN+rVV10 relaxed it
atoms  volume (Å³ an atom)
50     13.724

Our DFT code, linear response in r²SCAN+U, polymorph S7, in a first state, with U in = Fe 4.0 eV, Pd 4.0 eV, cell repeated 1×1×1
Crystal: 50 atoms, lattice volume = 686.178 Å³
Fe (atom 32 and its equivalents): n₀ = 5.6490, χ₀ = -0.2397 eV⁻¹, χ = -0.1118 eV⁻¹, U = 4.743 eV
Fe (atom 33 and its equivalents): n₀ = 5.6724, χ₀ = -0.3068 eV⁻¹, χ = -0.1210 eV⁻¹, U = 4.989 eV
Fe (atom 34 and its equivalents): n₀ = 5.6832, χ₀ = -0.3314 eV⁻¹, χ = -0.1247 eV⁻¹, U = 4.976 eV
Fe (atom 35 and its equivalents): n₀ = 5.6394, χ₀ = -0.2317 eV⁻¹, χ = -0.1100 eV⁻¹, U = 4.745 eV
Fe (atom 36 and its equivalents): n₀ = 5.5578, χ₀ = -0.3611 eV⁻¹, χ = -0.1181 eV⁻¹, U = 5.721 eV
Fe (atom 37 and its equivalents): n₀ = 5.6033, χ₀ = -0.6150 eV⁻¹, χ = -0.1198 eV⁻¹, U = 6.759 eV
Fe (atom 38 and its equivalents): n₀ = 5.5423, χ₀ = -0.2862 eV⁻¹, χ = -0.1128 eV⁻¹, U = 5.365 eV
Fe (atom 39 and its equivalents): n₀ = 5.5464, χ₀ = -0.2885 eV⁻¹, χ = -0.1133 eV⁻¹, U = 5.362 eV
Fe (atom 40 and its equivalents): n₀ = 5.6237, χ₀ = -0.7897 eV⁻¹, χ = -0.1198 eV⁻¹, U = 7.144 eV
Fe (atom 41 and its equivalents): n₀ = 5.5526, χ₀ = -0.3537 eV⁻¹, χ = -0.1137 eV⁻¹, U = 5.982 eV
Pd (atom 42 and its equivalents): n₀ = 9.2504, χ₀ = -0.2153 eV⁻¹, χ = -0.1118 eV⁻¹, U = 4.267 eV
Pd (atom 43 and its equivalents): n₀ = 9.2225, χ₀ = -0.1964 eV⁻¹, χ = -0.1098 eV⁻¹, U = 3.941 eV
Pd (atom 44 and its equivalents): n₀ = 9.2370, χ₀ = -0.2044 eV⁻¹, χ = -0.1100 eV⁻¹, U = 4.160 eV
Pd (atom 45 and its equivalents): n₀ = 9.2463, χ₀ = -0.2052 eV⁻¹, χ = -0.1140 eV⁻¹, U = 3.840 eV
Pd (atom 46 and its equivalents): n₀ = 9.2135, χ₀ = -0.2084 eV⁻¹, χ = -0.1109 eV⁻¹, U = 4.234 eV
Pd (atom 47 and its equivalents): n₀ = 9.0761, χ₀ = -0.1806 eV⁻¹, χ = -0.1102 eV⁻¹, U = 3.494 eV
Pd (atom 48 and its equivalents): n₀ = 9.2077, χ₀ = -0.1961 eV⁻¹, χ = -0.1103 eV⁻¹, U = 3.893 eV
Pd (atom 49 and its equivalents): n₀ = 9.0405, χ₀ = -0.1970 eV⁻¹, χ = -0.1137 eV⁻¹, U = 3.695 eV

Our DFT code, linear response in r²SCAN+U, polymorph S7, in the lowest state of the search below, with U in = Fe 5.58 eV, Pd 3.94 eV, cell repeated 1×1×1
Crystal: 50 atoms, lattice volume = 686.178 Å³
The response gave no U.



Occupation-matrix control in r²SCAN+U, polymorph S7, Fe with 6 electrons: 9 of 9 starts converged (the shell has 5 high-spin fillings), and the lowest 9 are listed
start                         above lowest (eV an ion)  gap (eV)  moments (μB)
↑ z2 xz yz x2-y2 xy, ↓ xy     0.0000                    0.00      O |m| 0.11 to 0.12 F |m| 0.03 to 0.13 Fe |m| 3.69 to 4.20 Pd |m| 0.01 to 0.38
↑ z2 xz yz x2-y2 xy, ↓ yz     0.0017                    0.00      O |m| 0.10 to 0.13 F |m| 0.03 to 0.13 Fe |m| 3.66 to 4.20 Pd |m| 0.01 to 0.37
↑ z2 xz yz x2-y2 xy, ↓ xz     0.0017                    0.00      O |m| 0.10 to 0.13 F |m| 0.03 to 0.13 Fe |m| 3.66 to 4.20 Pd |m| 0.01 to 0.37
↑ z2 xz yz x2-y2 xy, ↓ x2-y2  0.0082                    0.00      O |m| 0.11 to 0.13 F |m| 0.06 to 0.13 Fe |m| 4.00 to 4.18 Pd |m| 0.13 to 0.32
↑ z2 xz yz x2-y2 xy, ↓ z2     0.0116                    0.00      O |m| 0.11 to 0.13 F |m| 0.06 to 0.13 Fe |m| 3.99 to 4.18 Pd |m| 0.16 to 0.32
↑ xz yz x2-y2 xy, ↓ xz yz     0.5630                    0.00      O |m| 0.09 to 0.12 F |m| 0.03 to 0.14 Fe |m| 0.99 to 4.18 Pd |m| 0.04 to 0.18
↑ xz yz x2-y2 xy, ↓ yz xy     0.7636                    0.00      O |m| 0.09 to 0.12 F |m| 0.04 to 0.11 Fe |m| 0.30 to 4.18 Pd |m| 0.00 to 0.35
↑ xz yz xy, ↓ xz yz xy        2.0033                    0.00      Fe |m| 0.04 to 0.96 Pd |m| 0.01 to 0.20
↑ xz yz x2-y2, ↓ xz yz x2-y2  2.0145                    0.00      Fe |m| 0.01 to 1.33 Pd |m| 0.01 to 0.22

Occupation-matrix control in r²SCAN+U, polymorph S7, Pd with 9 electrons on four of the cell's eight Pd ions, over which the whole cell's energy is shared, while the others start as they last ended: 5 of 5 starts converged (the shell has 5 high-spin fillings), and the lowest 5 are listed. Heights are counted from the state that the search began with, which lies below them all
start                                  above lowest (eV an ion)  gap (eV)  moments (μB)
↑ z2 xz yz x2-y2 xy, ↓ z2 yz x2-y2 xy  0.0084                    0.00      O |m| 0.11 to 0.14 F |m| 0.06 to 0.13 Fe |m| 3.97 to 4.18 Pd |m| 0.05 to 0.39
↑ z2 xz yz x2-y2 xy, ↓ z2 xz yz xy     0.0085                    0.00      O |m| 0.11 to 0.14 F |m| 0.06 to 0.13 Fe |m| 3.97 to 4.18 Pd |m| 0.05 to 0.39
↑ z2 xz yz x2-y2 xy, ↓ z2 xz yz x2-y2  0.0085                    0.00      O |m| 0.11 to 0.14 F |m| 0.06 to 0.13 Fe |m| 3.97 to 4.18 Pd |m| 0.05 to 0.39
↑ z2 xz yz x2-y2 xy, ↓ z2 xz x2-y2 xy  0.0241                    0.00      O |m| 0.12 to 0.14 F |m| 0.07 to 0.13 Fe |m| 4.00 to 4.18 Pd |m| 0.13 to 0.32
↑ z2 xz yz x2-y2 xy, ↓ xz yz x2-y2 xy  0.0242                    0.00      O |m| 0.12 to 0.14 F |m| 0.07 to 0.13 Fe |m| 4.00 to 4.18 Pd |m| 0.13 to 0.32

Occupation-matrix control in r²SCAN+U, polymorph S7, Pd with 8 electrons on four of the cell's eight Pd ions, over which the whole cell's energy is shared, while the others start as they last ended: 12 of 12 starts converged (the shell has 10 high-spin fillings), and the lowest 10 are listed. Heights are counted from the state that the search began with, which lies below them all
start                               above lowest (eV an ion)  gap (eV)  moments (μB)
↑ z2 xz yz x2-y2 xy, ↓ yz x2-y2 xy  0.0199                    0.00      O |m| 0.11 to 0.13 F |m| 0.06 to 0.13 Fe |m| 3.99 to 4.18 Pd |m| 0.07 to 0.32
↑ z2 xz yz x2-y2 xy, ↓ xz x2-y2 xy  0.0199                    0.00      O |m| 0.11 to 0.13 F |m| 0.06 to 0.13 Fe |m| 3.99 to 4.18 Pd |m| 0.07 to 0.32
↑ z2 xz yz x2-y2 xy, ↓ xz yz xy     0.0199                    0.00      O |m| 0.11 to 0.13 F |m| 0.06 to 0.13 Fe |m| 3.99 to 4.18 Pd |m| 0.07 to 0.32
↑ z2 xz yz x2-y2 xy, ↓ z2 x2-y2 xy  0.0199                    0.00      O |m| 0.11 to 0.13 F |m| 0.06 to 0.13 Fe |m| 3.99 to 4.18 Pd |m| 0.07 to 0.32
↑ z2 xz yz x2-y2 xy, ↓ z2 xz yz     0.0199                    0.00      O |m| 0.11 to 0.13 F |m| 0.06 to 0.13 Fe |m| 3.99 to 4.18 Pd |m| 0.07 to 0.32
↑ z2 xz yz x2-y2 xy, ↓ xz yz x2-y2  0.0208                    0.00      O |m| 0.11 to 0.13 F |m| 0.06 to 0.13 Fe |m| 3.99 to 4.18 Pd |m| 0.07 to 0.32
↑ xz yz x2-y2 xy, ↓ xz yz x2-y2 xy  0.0208                    0.00      O |m| 0.11 to 0.13 F |m| 0.06 to 0.13 Fe |m| 3.99 to 4.18 Pd |m| 0.07 to 0.32
↑ z2 xz yz x2-y2 xy, ↓ z2 xz xy     0.0212                    0.00      O |m| 0.11 to 0.13 F |m| 0.06 to 0.13 Fe |m| 3.99 to 4.18 Pd |m| 0.07 to 0.32
↑ z2 xz yz x2-y2 xy, ↓ z2 xz x2-y2  0.0266                    0.00      O |m| 0.11 to 0.13 F |m| 0.06 to 0.13 Fe |m| 3.98 to 4.18 Pd |m| 0.05 to 0.32
↑ z2 xz yz x2-y2 xy, ↓ z2 yz x2-y2  0.0269                    0.00      O |m| 0.11 to 0.13 F |m| 0.06 to 0.13 Fe |m| 3.98 to 4.18 Pd |m| 0.05 to 0.32

U-ramping in r²SCAN+U, polymorph S7
share of U  E (eV)         gap (eV)
0           -125697.33258  0.0
0.1         -125694.39909  0.0
0.2         -125691.52653  0.0
0.4         -125685.97094  0.0
0.6         -125680.65612  0.0
0.8         -125675.59154  0.0
1           -125670.80444  0.0

The routes to the ground state at that U, polymorph S7. Each is named for its start, which the run is free to leave. The fillings tried have the nominal charge's count of electrons, or one within an electron of it. Where none of them beat the state that the search began with, an element's lowest filling is that state's
route                          E (eV)         gap (eV)  moments (μB)
lowest of all                  -125670.80801  0.0       O +0.11,+0.12,+0.11,+0.12 F |m| 0.06 to 0.13 Fe |m| 3.97 to 4.18 Pd -0.09,-0.05,-0.05,-0.39,-0.32,+0.29,-0.05,+0.25
each element's lowest filling  -125670.74028  0.0       O +0.11,+0.13,+0.12,+0.11 F |m| 0.06 to 0.13 Fe |m| 3.98 to 4.18 Pd -0.09,-0.16,-0.06,+0.21,-0.31,+0.32,-0.18,+0.25
Our code's search              -125670.80768  0.0       O +0.11,+0.12,+0.11,+0.12 F |m| 0.06 to 0.13 Fe |m| 3.97 to 4.18 Pd -0.09,-0.05,-0.05,-0.39,-0.31,+0.29,-0.05,+0.25
U-ramping                      -125670.80444  0.0       O +0.11,+0.12,+0.11,+0.12 F |m| 0.06 to 0.13 Fe |m| 3.96 to 4.18 Pd -0.09,-0.05,-0.05,-0.39,-0.32,+0.29,-0.05,+0.25

Unlike fillings after relaxation of the cell and atoms in r²SCAN+U+D4, polymorph S7. The spin orders are calculated on filling 2
state      atoms  volume (Å³ an atom)  space group  E (eV)         gap (eV)  moments (μB)
filling 1  50     14.352               P1           -125674.94775  0.0       O +0.10,+0.13,+0.13,+0.10 F |m| 0.11 to 0.13 Fe |m| 3.99 to 4.21 Pd -0.34,-0.02,-0.24,+0.12,-0.45,+0.71,-0.31,+0.64
filling 2  50     14.34                P1           -125674.96083  0.0       O +0.11,+0.13,+0.13,+0.11 F |m| 0.08 to 0.13 Fe |m| 4.02 to 4.21 Pd -0.19,-0.04,-0.17,+0.12,+0.38,+0.71,-0.32,-0.64
filling 3  50     13.861               P1           -125667.78385  0.0       O +0.10,+0.06,+0.09,+0.07 F |m| 0.03 to 0.13 Fe |m| 0.02 to 4.12 Pd -0.03,-0.04,-0.04,-0.05,-0.06,+0.05,-0.03,+0.05

The same in HSE06+D4, polymorph S7
state      E (eV)         gap (eV)  moments (μB)
filling 2  -125498.61593  0.0       O +0.16,+0.15,+0.14,+0.16 F |m| 0.06 to 0.16 Fe |m| 0.88 to 4.15 Pd +0.13,+0.10,+0.12,-0.02,-0.01,+0.65,+0.10,+0.61
filling 1  -125498.37374  0.0       O +0.13,+0.13,+0.12,+0.13 F |m| 0.05 to 0.16 Fe |m| 0.94 to 4.14 Pd -0.20,+0.05,-0.16,-0.25,-0.24,+0.57,-0.11,+0.44
filling 3  -125492.72894  0.0       O +0.13,+0.11,+0.13,+0.03 F |m| 0.00 to 0.14 Fe |m| 0.04 to 4.07 Pd -0.03,+0.04,-0.01,+0.05,-0.03,+0.03,+0.04,-0.00

The primitive cell to which the supercells and wavevectors below refer, and its spins, polymorph S7
a =  -2.6068  -4.7673   0.0042  (Å; length 5.433)
b =  -5.4302  -0.0071   0.0260  (Å; length 5.430)
c =  -0.8238  -1.6146 -27.7156  (Å; length 27.775)
element  fractional position   moment (μB)
Fe       0.0395 0.1857 0.6141  +4.03
Fe       0.5401 0.8438 0.9030  +4.02
Fe       0.9834 0.0316 0.1102  +4.02
Fe       0.5281 0.7023 0.4034  +4.03
Fe       0.6540 0.8503 0.6852  +4.19
Fe       0.2552 0.3901 0.2551  +4.21
Fe       0.6175 0.7231 0.1812  +4.19
Fe       0.9271 0.1786 0.8320  +4.19
Fe       0.2904 0.5146 0.7586  +4.21
Fe       0.8874 0.0552 0.3302  +4.19
Pd       0.8368 0.5752 0.0096  +0.38
Pd       0.2258 0.4814 0.5073  +0.71
Pd       0.7211 0.4839 0.5119  -0.32
Pd       0.3367 0.5803 0.0075  -0.64
smaller moments, which no order below turns over: Pd -0.19, Pd -0.17, Pd +0.12
The search's lowest state had opposed moments. At least one of them, on Pd, is too small in this relaxed state to count among these spins, so every order below may lie above a state that keeps it.

The order that is called the lowest from here on, polymorph S7
uuuuuduududddduddduuuudddddd in 100/011/002

Orders of polymorph S7 that are left out of that ranking and of the fit
supercell    spins                         above parallel (meV a primitive cell)  why
100/011/002  dduuudududddduuddudddudduuuu  2629.570                               A shell's filling changed, in it or in its cell's parallel start.

Our DFT code, HSE06, polymorph S7, the lowest order, run in supercell 100/011/002
Crystal: 100 atoms, lattice volume = 1433.985 Å³
Magnetization: 24.5000 μB (536.2500 up, 511.7500 down)
Absolute magnetization: 101.5637 μB (∫|ρ↑−ρ↓|, with the PAW one-centre terms)
E sigma→0 (E₀):  -250996.833486 eV

Our DFT code, HSE06, polymorph S7, a rival (udddduuddddddddududdduduuuuu in 100/011/002), run in supercell 100/011/002
Crystal: 100 atoms, lattice volume = 1433.985 Å³
Magnetization: -30.0000 μB (509.0000 up, 539.0000 down)
Absolute magnetization: 101.3336 μB (∫|ρ↑−ρ↓|, with the PAW one-centre terms)
E sigma→0 (E₀):  -250996.590132 eV

That rival above the lowest order, polymorph S7. It is the closest among the orders that fit one supercell with the lowest, kept their moments before the hybrid and differ from it in the fitted pairs' alignments. The hybrid's difference is rounded to a hundredth of a meV
functional  meV a primitive cell
r²SCAN+U    45.094
HSE06       121.680
in the hybrid's run of the lowest order and of the rival, some moments turned over or changed size, so its difference can't be relied on to rank these two orders
a hybrid run here has next to no gap, so its net moment needn't follow its count of spins, and the difference can include a change of band filling

No Monte Carlo for polymorph S7, as the fit doesn't determine the couplings: it has under four orders
range of the orders' energies, a spin, over k_B (K): 634
a spin had nearly vanished in some of the runs, so this range can include the cost of losing it, and not only that of turning spins

The lowest order after its own relaxation in r²SCAN+U+D4, polymorph S7. A supercell has its own k-mesh, so this energy doesn't compare with the primitive cell's
state         atoms  volume (Å³ an atom)  space group  E (eV)         gap (eV)  moments (μB)
lowest order  100    14.481               P1           -251351.00048  0.0       O +0.07,+0.09,+0.07,+0.07,-0.15,+0.08,-0.12,-0.16 F |m| 0.00 to 0.14 Fe |m| 3.98 to 4.20 Pd |m| 0.20 to 0.75



Our DFT code, the lowest of the runs with spin–orbit coupling, polymorph S7. Fully relativistic potentials give this energy a zero of its own
Magnetization: |M| = 26.6783 μB,  M = (+18.8713, +0.0026, +18.8576) μB
E sigma→0 (E₀):  -251200.523205 eV
--- Hubbard shell moments (per corrected site; Tr N in electrons; μ in μ_B) ---
  shell 0 (Fe): Tr N=5.5774  μ_S=(+3.0778, +0.0003, +3.0775)  μ_L=(+0.0057, -0.0041, +0.0077)  μ=(+3.0835, -0.0038, +3.0852)
  shell 1 (Fe): Tr N=5.5988  μ_S=(+3.0627, -0.0000, +3.0634)  μ_L=(+0.0074, -0.0005, +0.0070)  μ=(+3.0701, -0.0005, +3.0704)
  shell 2 (Fe): Tr N=5.5941  μ_S=(+3.0661, +0.0001, +3.0666)  μ_L=(+0.0150, +0.0008, +0.0094)  μ=(+3.0811, +0.0008, +3.0760)
  shell 3 (Fe): Tr N=5.5971  μ_S=(+3.0601, -0.0002, +3.0603)  μ_L=(+0.0060, -0.0009, +0.0049)  μ=(+3.0661, -0.0011, +3.0652)
  shell 4 (Fe): Tr N=5.4773  μ_S=(+3.1424, +0.0000, +3.1425)  μ_L=(+0.0048, -0.0002, +0.0053)  μ=(+3.1472, -0.0002, +3.1478)
  (the other shells' lines are left out)

The calculations on polymorph S7 stopped here
The hybrid's relaxation didn't end.

### Limits

An order is the lowest only among the collinear ones that were tried, and on the one state of the open shells that they started from. Any temperature is for classical spins with fitted couplings. For an open f shell that isn't half filled, those leave out the shell's large anisotropy, and the temperature is no prediction.

## Thermal expansion and heat capacity of polymorph S7

The phonons here are calculated in the learned interatomic potential that was used for the structure search.

A harmonic crystal doesn't expand. A real one does because its frequencies change with strain, so that straining it can lower the phonons' free energy at the cost of some elastic energy. Two routes are taken. The first expands to first order about the static structure, which gives every direction. The second finds the least of the free energy over several volumes, which also gives the bulk modulus against temperature, but it keeps the static shape of the cell at each volume. Neither includes the change of frequency that the phonons' own amplitudes bring.

### Polymorph S7

The structure (P1, 50 atoms) was taken from DFT and relaxed again in the learned potential, since phonons need a structure at rest in the forces that are used. Its volume went from 13.724 to 14.223 Å³ per atom, a change of 3.6%, and the furthest that an atom moved within the cell was 0.238 Å. The conventional cell is then a = 5.420, b = 5.392 and c = 27.738 Å, with α = 88.0°, β = 86.2° and γ = 61.6°.

The force constants come from moving each of the 50 atoms of the primitive cell by ±0.02 Å along three axes, in a supercell of 3050 atoms whose shortest repeat is 36.7 Å. On a mesh of 12×12×2 wave vectors, which avoids Γ, the frequencies reach 20.10 THz and average 8.49 THz. The lowest is 0.26 THz, so none is imaginary.

The mesh's modes are spread as follows, per atom of the crystal. Each mode is divided among the elements by their shares of its kinetic energy.

| Frequency (THz) | All | O | F | Fe | Pd |
| --- | --- | --- | --- | --- | --- |
| 0.00 to 0.67 | 0.0036 | 0.0001 | 0.0010 | 0.0009 | 0.0016 |
| 0.67 to 1.34 | 0.0288 | 0.0010 | 0.0091 | 0.0062 | 0.0125 |
| 1.34 to 2.01 | 0.0940 | 0.0033 | 0.0341 | 0.0216 | 0.0350 |
| 2.01 to 2.68 | 0.1358 | 0.0029 | 0.0667 | 0.0322 | 0.0341 |
| 2.68 to 3.35 | 0.1761 | 0.0020 | 0.0945 | 0.0296 | 0.0500 |
| 3.35 to 4.02 | 0.2186 | 0.0033 | 0.1010 | 0.0262 | 0.0881 |
| 4.02 to 4.69 | 0.1743 | 0.0022 | 0.1050 | 0.0243 | 0.0428 |
| 4.69 to 5.36 | 0.1801 | 0.0017 | 0.1072 | 0.0288 | 0.0424 |
| 5.36 to 6.03 | 0.1963 | 0.0015 | 0.1271 | 0.0378 | 0.0299 |
| 6.03 to 6.70 | 0.2138 | 0.0017 | 0.1345 | 0.0431 | 0.0345 |
| 6.70 to 7.37 | 0.1750 | 0.0015 | 0.1082 | 0.0257 | 0.0396 |
| 7.37 to 8.04 | 0.1313 | 0.0015 | 0.0800 | 0.0226 | 0.0271 |
| 8.04 to 8.71 | 0.1203 | 0.0012 | 0.0789 | 0.0308 | 0.0094 |
| 8.71 to 9.38 | 0.0533 | 0.0006 | 0.0291 | 0.0211 | 0.0025 |
| 9.38 to 10.05 | 0.0636 | 0.0007 | 0.0307 | 0.0308 | 0.0014 |
| 10.05 to 10.72 | 0.0782 | 0.0007 | 0.0349 | 0.0416 | 0.0010 |
| 10.72 to 11.39 | 0.0829 | 0.0005 | 0.0278 | 0.0538 | 0.0009 |
| 11.39 to 12.06 | 0.0615 | 0.0003 | 0.0156 | 0.0453 | 0.0002 |
| 12.06 to 12.73 | 0.0325 | 0.0007 | 0.0208 | 0.0110 | 0.0001 |
| 12.73 to 13.40 | 0.0629 | 0.0225 | 0.0351 | 0.0032 | 0.0022 |
| 13.40 to 14.07 | 0.1007 | 0.0321 | 0.0571 | 0.0086 | 0.0029 |
| 14.07 to 14.74 | 0.1168 | 0.0240 | 0.0776 | 0.0104 | 0.0049 |
| 14.74 to 15.41 | 0.1378 | 0.0436 | 0.0738 | 0.0098 | 0.0105 |
| 15.41 to 16.08 | 0.1554 | 0.0204 | 0.1131 | 0.0176 | 0.0043 |
| 16.08 to 16.75 | 0.0064 | 0.0005 | 0.0051 | 0.0007 | 0.0001 |
| 17.42 to 18.10 | 0.0353 | 0.0007 | 0.0299 | 0.0046 | 0.0000 |
| 18.10 to 18.77 | 0.0529 | 0.0022 | 0.0455 | 0.0052 | 0.0001 |
| 18.77 to 19.44 | 0.0733 | 0.0346 | 0.0331 | 0.0048 | 0.0008 |
| 19.44 to 20.11 | 0.0385 | 0.0321 | 0.0034 | 0.0017 | 0.0012 |

#### Heat capacity and entropy

With x = hν/kT, a mode adds k·x²eˣ/(eˣ − 1)² to the heat capacity, k[x/(eˣ − 1) − ln(1 − e⁻ˣ)] to the entropy, and hν/2 + kT ln(1 − e⁻ˣ) to the free energy. These are averaged over the mesh, and given per atom. The mean square frequency is 97.49 THz², which corresponds to a Debye temperature of (h/k)·√(5⟨ν²⟩/3) = 612 K.

| T (K) | Free energy (meV) | Energy (meV) | Entropy (k) | Cv (k) | Cv (J/(g K)) |
| --- | --- | --- | --- | --- | --- |
| 0 | 52.69 | 52.69 | 0.0000 | 0.0000 | 0.0000 |
| 30 | 52.64 | 52.84 | 0.0762 | 0.1948 | 0.0404 |
| 40 | 52.54 | 53.07 | 0.1528 | 0.3489 | 0.0723 |
| 50 | 52.37 | 53.44 | 0.2484 | 0.5152 | 0.1068 |
| 75 | 51.54 | 54.99 | 0.5348 | 0.9161 | 0.1899 |
| 100 | 50.05 | 57.34 | 0.8464 | 1.2557 | 0.2603 |
| 125 | 47.89 | 60.36 | 1.1577 | 1.5360 | 0.3184 |
| 150 | 45.07 | 63.93 | 1.4589 | 1.7673 | 0.3663 |
| 200 | 37.56 | 72.34 | 2.0181 | 2.1141 | 0.4382 |
| 250 | 27.77 | 81.98 | 2.5166 | 2.3473 | 0.4865 |
| 300 | 15.95 | 92.46 | 2.9594 | 2.5057 | 0.5194 |
| 350 | 2.33 | 103.50 | 3.3545 | 2.6158 | 0.5422 |
| 400 | −12.90 | 114.95 | 3.7092 | 2.6943 | 0.5584 |
| 450 | −29.58 | 126.69 | 4.0300 | 2.7518 | 0.5703 |
| 500 | −47.59 | 138.65 | 4.3222 | 2.7949 | 0.5793 |
| 600 | −87.11 | 163.00 | 4.8375 | 2.8537 | 0.5915 |
| 700 | −130.75 | 187.77 | 5.2803 | 2.8907 | 0.5991 |
| 800 | −177.96 | 212.79 | 5.6681 | 2.9154 | 0.6043 |
| 900 | −228.31 | 237.99 | 6.0125 | 2.9327 | 0.6078 |
| 1000 | −281.48 | 263.32 | 6.3222 | 2.9452 | 0.6104 |

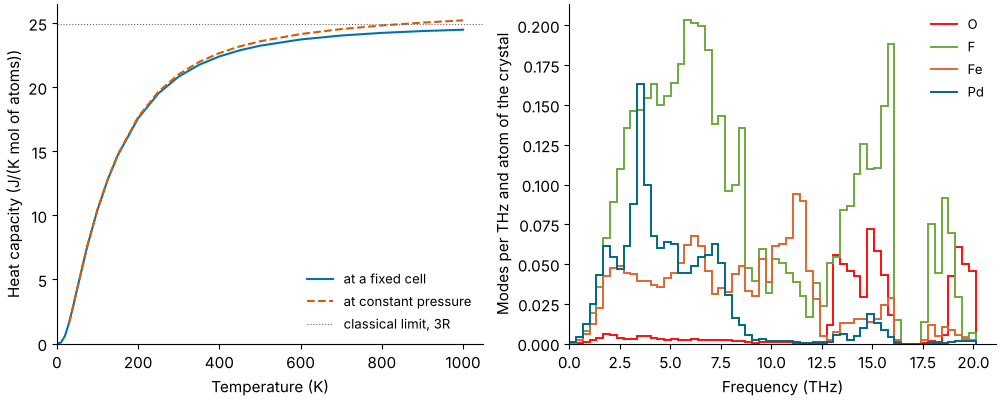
The lattice's heat capacity in S7 (left), and the density of the phonons from which it comes, divided among the elements by their shares of each mode's kinetic energy (right).

#### Stiffness

The cell was strained by ±0.6% in each of the six Voigt directions, with shears as engineering strains, and its atoms were relaxed each time. x, y and z are the Cartesian axes in which the conventional cell's unit vectors are a = (−0.476, −0.879, 0.000), b = (−1.000, 0.000, 0.000), c = (−0.035, −0.057, −0.998). Stresses are in GPa, and positive in tension.

| Strain | xx | yy | zz | yz | xz | xy | Energy (meV/atom) | Largest shift (Å) |
| --- | --- | --- | --- | --- | --- | --- | --- | --- |
| +xx | 0.621 | 0.178 | 0.078 | −0.013 | −0.023 | 0.015 | 0.168 | 0.032 |
| −xx | −0.640 | −0.185 | −0.081 | 0.009 | 0.027 | −0.011 | 0.171 | 0.033 |
| +yy | 0.175 | 0.446 | 0.013 | 0.044 | 0.011 | 0.020 | 0.121 | 0.043 |
| −yy | −0.186 | −0.470 | −0.019 | −0.048 | −0.008 | −0.020 | 0.126 | 0.042 |
| +zz | 0.078 | 0.013 | 0.261 | −0.021 | −0.017 | 0.008 | 0.070 | 0.028 |
| −zz | −0.080 | −0.018 | −0.261 | 0.022 | 0.019 | −0.008 | 0.070 | 0.027 |
| +yz | −0.008 | 0.043 | −0.023 | 0.124 | 0.044 | −0.006 | 0.035 | 0.065 |
| −yz | 0.013 | −0.047 | 0.020 | −0.132 | −0.035 | 0.009 | 0.037 | 0.054 |
| +xz | −0.023 | 0.008 | −0.019 | 0.037 | 0.155 | −0.058 | 0.043 | 0.065 |
| −xz | 0.028 | −0.012 | 0.017 | −0.042 | −0.158 | 0.057 | 0.042 | 0.066 |
| +xy | 0.013 | 0.019 | 0.008 | −0.007 | −0.057 | 0.156 | 0.043 | 0.025 |
| −xy | −0.012 | −0.022 | −0.007 | 0.008 | 0.058 | −0.155 | 0.043 | 0.024 |

Each column of the stiffness is the difference between two such stresses over 0.012. So C₁₁ = (0.621 − (−0.640))/0.012 = 105.1 GPa. Making the matrix symmetric and giving it the relaxed structure's symmetry changes no entry by more than 0.1 GPa.

| C (GPa) | xx | yy | zz | yz | xz | xy |
| --- | --- | --- | --- | --- | --- | --- |
| xx | 105.1 | 30.1 | 13.3 | −1.8 | −4.3 | 2.1 |
| yy | 30.1 | 76.3 | 2.6 | 7.6 | 1.6 | 3.4 |
| zz | 13.3 | 2.6 | 43.5 | −3.5 | −3.0 | 1.3 |
| yz | −1.8 | 7.6 | −3.5 | 21.3 | 6.6 | −1.3 |
| xz | −4.3 | 1.6 | −3.0 | 6.6 | 26.0 | −9.6 |
| xy | 2.1 | 3.4 | 1.3 | −1.3 | −9.6 | 25.9 |

Its least eigenvalue is 14.0 GPa, so it resists every strain. Its inverse is the compliance S, and one over the sum of S's upper left nine entries is the static bulk modulus under even pressure, 27.7 GPa.

#### Grüneisen parameters

The force constants were calculated again in each of the twelve strained cells. A mode with eigenvector e and angular frequency ω then has γᵢ = −⟨e|∂D/∂εᵢ|e⟩/(2ω²) = −∂ln ω/∂εᵢ, where D is the dynamical matrix, and its volume parameter is the mean of γ along x, y and z. The optical modes at Γ are these. Modes within 0.005 THz share their mean. No separate long-range electric term is added to the phonons, so the splitting of longitudinal from transverse optical modes is missing at Γ and rough near it.

| Mode | THz | Mostly | γ xx | γ yy | γ zz | γ volume |
| --- | --- | --- | --- | --- | --- | --- |
| 4 | 0.58 | Pd 52% | −5.08 | 3.28 | 1.84 | 0.01 |
| 5 | 0.74 | Pd 62% | 1.38 | 1.99 | 1.39 | 1.59 |
| 6 | 0.84 | F 39% | 0.45 | 1.23 | 0.20 | 0.63 |
| 7 | 0.92 | Pd 55% | −0.14 | 1.77 | 1.23 | 0.95 |
| 8 | 1.05 | F 51% | −0.02 | 1.49 | −0.78 | 0.23 |
| 9 | 1.14 | F 39% | −1.06 | 0.03 | −1.11 | −0.71 |
| 10 | 1.35 | F 61% | −0.47 | 0.82 | −3.92 | −1.19 |
| 11 | 1.59 | F 39% | −0.53 | −0.18 | −0.20 | −0.30 |
| 12 | 1.80 | F 53% | −0.45 | 0.04 | −0.47 | −0.29 |
| 13 | 1.97 | F 71% | −0.17 | 3.12 | 4.04 | 2.33 |
| 14 | 2.11 | F 67% | 1.52 | 2.09 | 3.38 | 2.33 |
| 15 | 2.15 | F 66% | 0.44 | 2.70 | 3.30 | 2.15 |
| 16 | 2.22 | F 61% | −0.19 | 1.18 | 1.59 | 0.86 |
| 17 | 2.36 | F 63% | 0.38 | 0.52 | 0.48 | 0.46 |
| 18 | 2.59 | F 73% | 1.20 | 1.52 | 3.05 | 1.93 |
| 19 | 2.66 | F 81% | 0.93 | 2.94 | 3.97 | 2.61 |
| 20 | 2.78 | F 77% | 0.58 | 1.84 | 2.54 | 1.66 |
| 21 | 2.87 | F 84% | 1.37 | 1.79 | 1.95 | 1.70 |
| 22 | 2.95 | F 83% | 0.47 | 2.22 | 3.47 | 2.05 |
| 23 | 3.01 | F 81% | 1.08 | 1.32 | 2.81 | 1.74 |
| 24 | 3.11 | F 82% | −0.10 | 1.89 | 2.41 | 1.40 |
| 25 | 3.21 | F 77% | 2.19 | 4.01 | 3.47 | 3.22 |
| 26 | 3.37 | Pd 49% | 1.09 | 1.77 | 0.55 | 1.14 |
| 27 | 3.44 | Pd 68% | 0.29 | 0.92 | −0.01 | 0.40 |
| 28 | 3.48 | Pd 70% | 0.94 | 1.25 | 0.66 | 0.95 |
| 29 | 3.53 | F 50% | 0.95 | 1.34 | 1.32 | 1.20 |
| 30 | 3.58 | Pd 79% | 0.42 | 0.82 | 0.19 | 0.47 |
| 31 | 3.66 | F 47% | 0.38 | 1.39 | 0.86 | 0.88 |
| 32 | 3.71 | Pd 76% | 0.98 | 2.33 | 0.32 | 1.21 |
| 33 | 3.73 | F 63% | 1.50 | 2.63 | 1.60 | 1.91 |
| 34 | 3.79 | Pd 65% | 1.39 | 2.93 | 1.07 | 1.80 |
| 35 | 3.87 | F 54% | −0.08 | 0.63 | 0.77 | 0.44 |
| 36 | 3.90 | Pd 57% | 1.39 | 2.10 | 1.11 | 1.53 |
| 37 | 4.10 | Pd 49% | 0.33 | 0.71 | 0.15 | 0.40 |
| 38 | 4.16 | F 69% | 0.59 | 0.83 | 1.37 | 0.93 |
| 39 | 4.27 | F 51% | 0.24 | 1.27 | 0.72 | 0.74 |
| 40 | 4.40 | Pd 58% | 1.02 | 1.16 | 0.47 | 0.89 |
| 41 | 4.46 | F 68% | 0.05 | 0.73 | 1.35 | 0.71 |
| 42 | 4.58 | F 67% | 0.62 | 0.37 | 2.03 | 1.01 |
| 43 | 4.73 | F 89% | −0.96 | 0.39 | 0.65 | 0.02 |
| 44 | 4.92 | F 70% | 0.15 | 0.94 | 0.39 | 0.49 |
| 45 | 5.03 | Pd 50% | 1.23 | 1.12 | 0.58 | 0.98 |
| 46 | 5.09 | F 60% | 0.92 | 1.01 | 1.45 | 1.12 |
| 47 | 5.15 | F 83% | 0.51 | 0.75 | 2.19 | 1.15 |
| 48 | 5.16 | F 76% | 0.33 | 1.28 | 1.28 | 0.96 |
| 49 | 5.17 | F 46% | 1.09 | 1.27 | 1.10 | 1.15 |
| 50 | 5.19 | F 74% | 1.56 | 1.32 | 2.01 | 1.63 |
| 51 | 5.26 | F 59% | 0.37 | 1.15 | 1.03 | 0.85 |
| 52 | 5.50 | F 62% | 0.29 | 0.51 | 0.67 | 0.49 |
| 53 | 5.57 | F 83% | 0.58 | 0.79 | 0.62 | 0.67 |
| 54 | 5.63 | F 69% | 0.04 | 0.12 | 0.66 | 0.28 |
| 55 | 5.71 | F 69% | 0.72 | −0.11 | 0.32 | 0.31 |
| 56 | 5.77 | F 75% | 0.79 | 0.64 | 0.71 | 0.71 |
| 57 | 5.81 | F 73% | 0.78 | 0.48 | 0.90 | 0.72 |
| 58 | 5.99 | F 60% | 0.02 | −0.19 | 0.37 | 0.07 |
| 59 | 6.04 | F 61% | −0.04 | 0.01 | 0.59 | 0.19 |
| 60 | 6.15 | F 65% | 0.15 | 0.11 | 0.45 | 0.23 |
| 61 | 6.20 | F 65% | 0.65 | 0.46 | 0.53 | 0.55 |
| 62 | 6.25 | F 54% | 0.03 | 0.00 | −0.11 | −0.03 |
| 63 | 6.33 | F 55% | 0.34 | −0.21 | 0.35 | 0.16 |
| 64 | 6.41 | F 57% | 0.29 | −0.05 | 0.28 | 0.17 |
| 65 | 6.44 | F 59% | 0.29 | −0.02 | 0.24 | 0.17 |
| 66 | 6.46 | F 60% | 0.42 | 0.04 | 0.16 | 0.21 |
| 67 | 6.64 | F 51% | 0.11 | 0.28 | 0.06 | 0.15 |
| 68 | 6.78 | F 58% | 0.08 | 0.05 | 0.10 | 0.08 |
| 69 | 6.86 | F 74% | −0.11 | 0.25 | 0.41 | 0.19 |
| 70 | 6.91 | F 78% | 0.40 | 0.69 | 0.31 | 0.47 |
| 71 | 7.00 | F 77% | 1.05 | 0.07 | 0.28 | 0.47 |
| 72 | 7.06 | F 59% | 0.12 | 0.35 | 0.59 | 0.35 |
| 73 | 7.17 | F 80% | 0.16 | 0.60 | 0.58 | 0.44 |
| 74 | 7.20 | F 71% | 0.32 | 0.40 | 0.51 | 0.41 |
| 75 | 7.28 | F 58% | 0.91 | 0.70 | 0.27 | 0.63 |
| 76 | 7.45 | Pd 46% | 1.10 | 1.87 | 0.26 | 1.08 |
| 77 | 7.50 | Pd 80% | 2.08 | 2.37 | 0.18 | 1.54 |
| 78 | 7.55 | Pd 67% | 2.13 | 1.57 | 0.17 | 1.29 |
| 79 | 7.75 | Pd 71% | 2.11 | 1.66 | 0.21 | 1.33 |
| 80 | 7.81 | Pd 44% | 1.37 | 1.19 | 0.36 | 0.97 |
| 81 | 7.82 | F 70% | 0.76 | 0.62 | 0.52 | 0.63 |
| 82 | 7.90 | F 56% | 0.88 | 1.09 | 0.59 | 0.85 |
| 83 | 7.96 | F 72% | 0.60 | 0.66 | 0.58 | 0.61 |
| 84 | 8.16 | F 46% | 1.56 | 1.50 | 1.00 | 1.35 |
| 85 | 8.37 | F 79% | 1.68 | 0.85 | 1.16 | 1.23 |
| 86 | 8.41 | F 64% | 1.45 | 1.34 | 1.10 | 1.30 |
| 87 | 8.44 | F 52% | 1.40 | 1.12 | 0.81 | 1.11 |
| 88 | 8.50 | F 54% | 1.54 | 0.96 | 0.77 | 1.09 |
| 89 | 8.59 | F 93% | 1.13 | 1.18 | 1.29 | 1.20 |
| 90 | 8.59 | F 52% | 1.13 | 1.18 | 1.29 | 1.20 |
| 91 | 8.69 | F 87% | 1.08 | 1.39 | 1.30 | 1.26 |
| 92 | 8.79 | F 74% | 1.19 | 1.10 | 1.16 | 1.15 |
| 93 | 8.99 | F 55% | 0.94 | 1.16 | 0.85 | 0.98 |
| 94 | 9.11 | F 50% | 1.33 | 0.52 | 1.02 | 0.96 |
| 95 | 9.20 | F 50% | 1.28 | 0.52 | 0.65 | 0.81 |
| 96 | 9.32 | Fe 63% | 0.23 | 1.26 | 0.40 | 0.63 |
| 97 | 9.45 | Fe 55% | 1.12 | 0.73 | 0.69 | 0.85 |
| 98 | 9.57 | Fe 55% | 1.09 | 0.49 | 0.63 | 0.74 |
| 99 | 9.63 | F 48% | 1.14 | 0.55 | 0.55 | 0.75 |
| 100 | 10.04 | F 53% | 1.15 | 0.33 | 0.86 | 0.78 |
| 101 | 10.21 | F 53% | 0.73 | 1.02 | 0.83 | 0.86 |
| 102 | 10.28 | F 51% | 0.93 | 0.80 | 0.75 | 0.83 |
| 103 | 10.48 | Fe 55% | 1.13 | 0.45 | 0.74 | 0.77 |
| 104 | 10.56 | Fe 74% | 0.57 | 1.06 | 0.09 | 0.57 |
| 105 | 10.60 | Fe 76% | 0.56 | 1.29 | 0.15 | 0.67 |
| 106 | 10.81 | Fe 50% | 1.28 | 0.32 | 0.84 | 0.81 |
| 107 | 10.91 | Fe 78% | 0.74 | 0.51 | 0.78 | 0.67 |
| 108 | 11.00 | Fe 76% | 1.04 | 0.38 | 0.82 | 0.75 |
| 109 | 11.09 | Fe 82% | 0.82 | 0.71 | 0.94 | 0.82 |
| 110 | 11.15 | Fe 67% | 1.23 | 0.17 | 0.82 | 0.74 |
| 111 | 12.42 | F 90% | −0.82 | −0.68 | 1.16 | −0.11 |
| 112 | 12.95 | O 56% | −0.06 | −0.54 | 0.63 | 0.01 |
| 113 | 13.06 | F 54% | −0.02 | −0.21 | 0.47 | 0.08 |
| 114 | 13.15 | O 69% | −0.05 | −0.18 | 0.29 | 0.02 |
| 115 | 13.21 | F 74% | 0.49 | 0.06 | 0.05 | 0.20 |
| 116 | 13.36 | F 83% | 0.23 | 0.31 | 0.13 | 0.23 |
| 117 | 13.46 | O 90% | −0.17 | −0.51 | 0.43 | −0.08 |
| 118 | 13.53 | F 78% | 0.68 | 0.18 | 0.19 | 0.35 |
| 119 | 13.74 | O 50% | 0.23 | 0.14 | 0.26 | 0.21 |
| 120 | 13.78 | F 61% | 0.26 | 0.39 | 0.13 | 0.26 |
| 121 | 13.94 | F 77% | 0.61 | 0.10 | 0.14 | 0.28 |
| 122 | 14.22 | F 81% | 0.50 | 0.16 | 0.17 | 0.28 |
| 123 | 14.50 | F 81% | 0.46 | 0.27 | 0.26 | 0.33 |
| 124 | 14.51 | F 84% | 0.26 | 0.27 | −0.11 | 0.14 |
| 125 | 14.61 | F 77% | 0.33 | 0.15 | 0.09 | 0.19 |
| 126 | 14.78 | F 81% | 0.35 | 0.15 | 0.22 | 0.24 |
| 127 | 14.88 | F 75% | 0.33 | 0.10 | 0.24 | 0.22 |
| 128 | 15.03 | O 43% | 0.11 | −0.18 | 0.31 | 0.08 |
| 129 | 15.14 | F 63% | 0.11 | −0.03 | 0.24 | 0.11 |
| 130 | 15.20 | O 68% | −0.03 | −0.42 | 0.33 | −0.04 |
| 131 | 15.33 | F 70% | 0.42 | −0.02 | 0.34 | 0.25 |
| 132 | 15.35 | F 70% | 0.14 | 0.05 | 0.21 | 0.13 |
| 133 | 15.55 | O 61% | −0.15 | −0.22 | 0.37 | 0.00 |
| 134 | 15.64 | F 77% | 0.35 | 0.41 | −0.15 | 0.20 |
| 135 | 15.71 | F 80% | 0.12 | 0.34 | −0.07 | 0.13 |
| 136 | 15.75 | F 81% | 0.47 | −0.17 | 0.12 | 0.14 |
| 137 | 15.90 | F 78% | 0.36 | 0.11 | 0.07 | 0.18 |
| 138 | 15.93 | F 84% | 0.48 | 0.10 | 0.05 | 0.21 |
| 139 | 15.97 | O 54% | 0.24 | −0.12 | 0.32 | 0.15 |
| 140 | 16.06 | F 73% | 0.82 | −0.17 | 0.22 | 0.29 |
| 141 | 17.64 | F 80% | 0.43 | 0.14 | −0.47 | 0.03 |
| 142 | 17.85 | F 82% | 0.48 | 0.08 | −0.29 | 0.09 |
| 143 | 18.65 | F 78% | 0.28 | 0.12 | −0.39 | 0.00 |
| 144 | 18.83 | F 78% | 0.33 | −0.02 | −0.21 | 0.03 |
| 145 | 18.93 | F 51% | 0.23 | −0.04 | −0.05 | 0.05 |
| 146 | 19.01 | F 52% | 0.21 | −0.10 | 0.04 | 0.05 |
| 147 | 19.08 | O 53% | 0.35 | −0.06 | 0.14 | 0.14 |
| 148 | 19.35 | F 88% | 0.44 | 0.00 | −0.05 | 0.13 |
| 149 | 19.74 | O 88% | 0.31 | −0.06 | 0.27 | 0.17 |
| 150 | 20.11 | O 86% | 0.51 | 0.09 | 0.40 | 0.33 |

Over the whole mesh, with the branches numbered by frequency at each wave vector:

| Branch | Range (THz) | Mean γ | Its standard deviation | Heat capacity at 300 K (k) | Mostly |
| --- | --- | --- | --- | --- | --- |
| 1 | 0.26 to 1.84 | −0.56 | 0.68 | 0.996 | Pd 42% |
| 2 | 0.31 to 1.94 | 0.09 | 0.53 | 0.995 | Pd 51% |
| 3 | 0.44 to 2.04 | 0.19 | 0.47 | 0.994 | Pd 46% |
| 4 | 0.56 to 2.19 | 0.21 | 0.40 | 0.994 | Pd 47% |
| 5 | 0.68 to 2.31 | 0.25 | 0.43 | 0.993 | F 38% |
| 6 | 0.78 to 2.38 | 0.37 | 0.40 | 0.992 | F 38% |
| 7 | 0.93 to 2.46 | 0.52 | 0.37 | 0.991 | F 39% |
| 8 | 1.12 to 2.55 | 0.50 | 0.44 | 0.990 | F 43% |
| 9 | 1.22 to 2.65 | 0.53 | 0.46 | 0.990 | F 48% |
| 10 | 1.40 to 2.74 | 0.38 | 0.42 | 0.989 | F 51% |
| 11 | 1.56 to 2.83 | 0.41 | 0.35 | 0.988 | F 51% |
| 12 | 1.81 to 2.88 | 0.51 | 0.40 | 0.987 | F 50% |
| 13 | 1.98 to 2.93 | 0.70 | 0.51 | 0.986 | F 53% |
| 14 | 2.10 to 3.00 | 0.84 | 0.44 | 0.985 | F 54% |
| 15 | 2.16 to 3.08 | 0.78 | 0.38 | 0.984 | F 55% |
| 16 | 2.22 to 3.15 | 0.97 | 0.55 | 0.983 | F 57% |
| 17 | 2.38 to 3.19 | 0.85 | 0.39 | 0.982 | F 57% |
| 18 | 2.56 to 3.24 | 0.90 | 0.44 | 0.981 | F 55% |
| 19 | 2.68 to 3.32 | 1.05 | 0.57 | 0.980 | F 54% |
| 20 | 2.79 to 3.39 | 1.01 | 0.49 | 0.979 | F 55% |
| 21 | 2.88 to 3.44 | 0.93 | 0.41 | 0.978 | F 55% |
| 22 | 2.98 to 3.49 | 0.88 | 0.33 | 0.977 | F 51% |
| 23 | 3.03 to 3.54 | 0.78 | 0.36 | 0.976 | F 48% |
| 24 | 3.14 to 3.58 | 0.78 | 0.36 | 0.975 | F 45% |
| 25 | 3.22 to 3.64 | 0.76 | 0.43 | 0.974 | F 44% |
| 26 | 3.35 to 3.69 | 0.64 | 0.27 | 0.974 | Pd 48% |
| 27 | 3.44 to 3.74 | 0.58 | 0.22 | 0.973 | Pd 48% |
| 28 | 3.48 to 3.82 | 0.63 | 0.28 | 0.972 | F 45% |
| 29 | 3.51 to 3.94 | 0.71 | 0.28 | 0.971 | F 49% |
| 30 | 3.58 to 3.98 | 0.75 | 0.25 | 0.970 | F 50% |
| 31 | 3.64 to 4.04 | 0.75 | 0.24 | 0.969 | F 53% |
| 32 | 3.70 to 4.11 | 0.74 | 0.26 | 0.968 | F 56% |
| 33 | 3.73 to 4.18 | 0.80 | 0.30 | 0.967 | F 58% |
| 34 | 3.79 to 4.28 | 0.80 | 0.30 | 0.965 | F 57% |
| 35 | 3.86 to 4.37 | 0.75 | 0.23 | 0.964 | F 58% |
| 36 | 3.90 to 4.43 | 0.72 | 0.21 | 0.963 | F 59% |
| 37 | 4.06 to 4.50 | 0.65 | 0.21 | 0.962 | F 61% |
| 38 | 4.17 to 4.55 | 0.66 | 0.23 | 0.960 | F 61% |
| 39 | 4.22 to 4.65 | 0.69 | 0.26 | 0.959 | F 57% |
| 40 | 4.34 to 4.70 | 0.70 | 0.24 | 0.958 | F 53% |
| 41 | 4.45 to 4.76 | 0.65 | 0.22 | 0.956 | F 61% |
| 42 | 4.57 to 4.85 | 0.68 | 0.24 | 0.954 | F 62% |
| 43 | 4.64 to 4.91 | 0.63 | 0.22 | 0.953 | F 63% |
| 44 | 4.74 to 4.96 | 0.65 | 0.21 | 0.951 | F 59% |
| 45 | 4.81 to 5.04 | 0.66 | 0.28 | 0.950 | F 59% |
| 46 | 4.88 to 5.18 | 0.67 | 0.26 | 0.948 | F 58% |
| 47 | 4.97 to 5.22 | 0.69 | 0.29 | 0.947 | F 59% |
| 48 | 5.04 to 5.29 | 0.78 | 0.23 | 0.946 | F 58% |
| 49 | 5.11 to 5.34 | 0.71 | 0.21 | 0.944 | F 59% |
| 50 | 5.17 to 5.42 | 0.71 | 0.22 | 0.943 | F 63% |
| 51 | 5.23 to 5.44 | 0.64 | 0.20 | 0.941 | F 63% |
| 52 | 5.30 to 5.56 | 0.60 | 0.20 | 0.939 | F 62% |
| 53 | 5.35 to 5.63 | 0.57 | 0.23 | 0.938 | F 65% |
| 54 | 5.44 to 5.67 | 0.56 | 0.27 | 0.936 | F 66% |
| 55 | 5.52 to 5.79 | 0.54 | 0.25 | 0.935 | F 65% |
| 56 | 5.61 to 5.82 | 0.52 | 0.26 | 0.933 | F 65% |
| 57 | 5.68 to 5.89 | 0.56 | 0.22 | 0.932 | F 66% |
| 58 | 5.72 to 5.97 | 0.56 | 0.21 | 0.930 | F 66% |
| 59 | 5.82 to 6.06 | 0.59 | 0.22 | 0.928 | F 64% |
| 60 | 5.90 to 6.14 | 0.58 | 0.23 | 0.927 | F 64% |
| 61 | 5.94 to 6.22 | 0.60 | 0.24 | 0.926 | F 63% |
| 62 | 5.98 to 6.26 | 0.61 | 0.25 | 0.924 | F 64% |
| 63 | 6.03 to 6.33 | 0.61 | 0.26 | 0.922 | F 63% |
| 64 | 6.10 to 6.41 | 0.61 | 0.25 | 0.921 | F 63% |
| 65 | 6.17 to 6.46 | 0.58 | 0.26 | 0.920 | F 61% |
| 66 | 6.22 to 6.59 | 0.62 | 0.25 | 0.918 | F 61% |
| 67 | 6.27 to 6.67 | 0.63 | 0.23 | 0.916 | F 61% |
| 68 | 6.33 to 6.77 | 0.67 | 0.23 | 0.915 | F 61% |
| 69 | 6.38 to 6.83 | 0.64 | 0.23 | 0.913 | F 63% |
| 70 | 6.44 to 6.98 | 0.66 | 0.19 | 0.912 | F 65% |
| 71 | 6.50 to 7.03 | 0.70 | 0.17 | 0.910 | F 65% |
| 72 | 6.55 to 7.14 | 0.65 | 0.17 | 0.908 | F 67% |
| 73 | 6.62 to 7.18 | 0.67 | 0.18 | 0.906 | F 66% |
| 74 | 6.65 to 7.24 | 0.72 | 0.20 | 0.905 | F 63% |
| 75 | 6.72 to 7.35 | 0.89 | 0.24 | 0.903 | F 54% |
| 76 | 6.76 to 7.44 | 0.90 | 0.24 | 0.901 | F 52% |
| 77 | 6.83 to 7.50 | 0.92 | 0.25 | 0.899 | F 52% |
| 78 | 6.92 to 7.54 | 0.89 | 0.24 | 0.897 | F 54% |
| 79 | 6.98 to 7.74 | 0.81 | 0.23 | 0.895 | F 64% |
| 80 | 7.02 to 7.80 | 0.76 | 0.15 | 0.893 | F 73% |
| 81 | 7.10 to 7.83 | 0.87 | 0.15 | 0.890 | F 67% |
| 82 | 7.17 to 7.89 | 0.90 | 0.15 | 0.888 | F 68% |
| 83 | 7.28 to 8.00 | 0.93 | 0.15 | 0.886 | F 68% |
| 84 | 7.39 to 8.21 | 0.99 | 0.12 | 0.884 | F 60% |
| 85 | 7.52 to 8.32 | 1.03 | 0.10 | 0.881 | F 58% |
| 86 | 7.62 to 8.40 | 0.99 | 0.10 | 0.877 | F 56% |
| 87 | 7.77 to 8.43 | 1.02 | 0.11 | 0.872 | F 63% |
| 88 | 7.87 to 8.50 | 1.05 | 0.14 | 0.869 | F 64% |
| 89 | 8.16 to 8.58 | 1.07 | 0.10 | 0.865 | F 63% |
| 90 | 8.23 to 8.62 | 1.11 | 0.08 | 0.861 | F 73% |
| 91 | 8.34 to 8.70 | 1.13 | 0.11 | 0.859 | F 72% |
| 92 | 8.42 to 8.79 | 1.12 | 0.10 | 0.856 | F 66% |
| 93 | 8.52 to 8.99 | 1.02 | 0.08 | 0.852 | F 58% |
| 94 | 8.70 to 9.28 | 0.99 | 0.09 | 0.845 | F 52% |
| 95 | 8.96 to 9.42 | 0.95 | 0.09 | 0.837 | F 57% |
| 96 | 9.27 to 9.58 | 0.84 | 0.06 | 0.829 | F 50% |
| 97 | 9.46 to 9.80 | 0.80 | 0.07 | 0.824 | F 52% |
| 98 | 9.59 to 10.21 | 0.82 | 0.05 | 0.814 | Fe 54% |
| 99 | 9.63 to 10.29 | 0.80 | 0.05 | 0.809 | Fe 53% |
| 100 | 10.01 to 10.47 | 0.81 | 0.07 | 0.802 | Fe 53% |
| 101 | 10.14 to 10.73 | 0.82 | 0.05 | 0.796 | Fe 54% |
| 102 | 10.28 to 10.85 | 0.82 | 0.04 | 0.791 | Fe 52% |
| 103 | 10.48 to 11.03 | 0.81 | 0.07 | 0.784 | Fe 53% |
| 104 | 10.57 to 11.30 | 0.71 | 0.11 | 0.777 | Fe 61% |
| 105 | 10.63 to 11.66 | 0.71 | 0.08 | 0.771 | Fe 72% |
| 106 | 10.80 to 11.73 | 0.76 | 0.06 | 0.767 | Fe 69% |
| 107 | 10.92 to 11.83 | 0.74 | 0.07 | 0.762 | Fe 75% |
| 108 | 11.02 to 11.91 | 0.81 | 0.06 | 0.758 | Fe 75% |
| 109 | 11.10 to 12.27 | 0.73 | 0.14 | 0.749 | Fe 70% |
| 110 | 11.16 to 12.31 | 0.75 | 0.19 | 0.746 | Fe 67% |
| 111 | 12.28 to 12.47 | 0.00 | 0.24 | 0.728 | F 80% |
| 112 | 12.91 to 13.05 | 0.12 | 0.03 | 0.707 | F 82% |
| 113 | 13.04 to 13.35 | −0.04 | 0.11 | 0.698 | O 64% |
| 114 | 13.16 to 13.54 | 0.14 | 0.11 | 0.693 | F 57% |
| 115 | 13.22 to 13.66 | 0.27 | 0.10 | 0.689 | F 71% |
| 116 | 13.36 to 13.74 | 0.10 | 0.12 | 0.685 | O 46% |
| 117 | 13.47 to 13.98 | 0.17 | 0.20 | 0.677 | F 55% |
| 118 | 13.54 to 14.04 | 0.22 | 0.12 | 0.674 | F 71% |
| 119 | 13.65 to 14.14 | 0.12 | 0.14 | 0.671 | F 54% |
| 120 | 13.78 to 14.24 | 0.16 | 0.08 | 0.666 | F 51% |
| 121 | 13.96 to 14.38 | 0.23 | 0.10 | 0.661 | F 67% |
| 122 | 14.11 to 14.46 | 0.26 | 0.10 | 0.657 | F 67% |
| 123 | 14.33 to 14.58 | 0.20 | 0.10 | 0.652 | F 65% |
| 124 | 14.46 to 14.70 | 0.22 | 0.07 | 0.648 | F 73% |
| 125 | 14.54 to 14.78 | 0.20 | 0.06 | 0.644 | F 68% |
| 126 | 14.64 to 14.88 | 0.18 | 0.04 | 0.640 | F 64% |
| 127 | 14.77 to 14.98 | 0.16 | 0.07 | 0.637 | F 51% |
| 128 | 14.86 to 15.09 | 0.14 | 0.09 | 0.633 | F 45% |
| 129 | 14.96 to 15.15 | 0.15 | 0.15 | 0.630 | O 42% |
| 130 | 15.11 to 15.25 | 0.19 | 0.07 | 0.625 | F 63% |
| 131 | 15.19 to 15.41 | 0.11 | 0.06 | 0.621 | F 63% |
| 132 | 15.27 to 15.47 | 0.09 | 0.05 | 0.618 | F 44% |
| 133 | 15.36 to 15.57 | 0.11 | 0.06 | 0.615 | F 51% |
| 134 | 15.44 to 15.63 | 0.16 | 0.09 | 0.612 | F 70% |
| 135 | 15.49 to 15.76 | 0.10 | 0.04 | 0.609 | F 75% |
| 136 | 15.56 to 15.79 | 0.13 | 0.05 | 0.605 | F 76% |
| 137 | 15.76 to 15.90 | 0.17 | 0.03 | 0.602 | F 80% |
| 138 | 15.81 to 15.93 | 0.19 | 0.03 | 0.600 | F 82% |
| 139 | 15.86 to 15.98 | 0.21 | 0.03 | 0.597 | F 79% |
| 140 | 16.00 to 16.14 | 0.28 | 0.04 | 0.593 | F 76% |
| 141 | 17.63 to 18.07 | −0.02 | 0.04 | 0.528 | F 85% |
| 142 | 17.85 to 18.23 | 0.01 | 0.06 | 0.521 | F 86% |
| 143 | 18.12 to 18.66 | −0.02 | 0.03 | 0.507 | F 86% |
| 144 | 18.34 to 18.82 | 0.00 | 0.03 | 0.502 | F 84% |
| 145 | 18.38 to 18.95 | −0.04 | 0.03 | 0.497 | F 84% |
| 146 | 18.75 to 19.06 | 0.14 | 0.03 | 0.490 | F 56% |
| 147 | 19.08 to 19.14 | 0.16 | 0.02 | 0.484 | O 65% |
| 148 | 19.23 to 19.35 | 0.17 | 0.02 | 0.479 | O 58% |
| 149 | 19.40 to 19.74 | 0.18 | 0.00 | 0.469 | O 86% |
| 150 | 19.74 to 20.10 | 0.39 | 0.03 | 0.457 | O 81% |

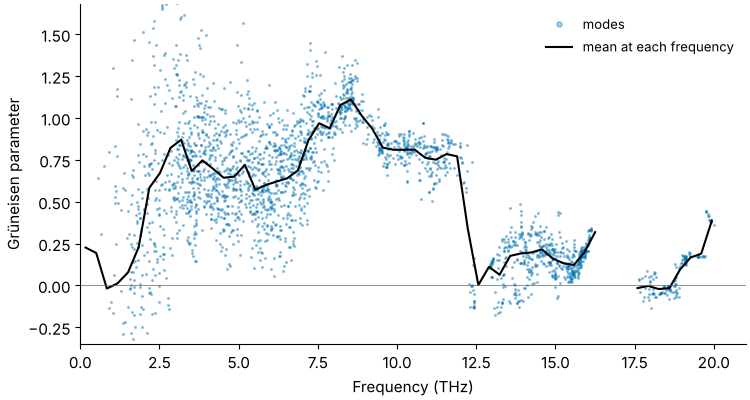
The volume Grüneisen parameters of 2,500 modes of S7 picked at random from the mesh, of which 32 lie outside the plot. A positive one softens as the crystal swells. Modes with a negative one hold 5.6% of the heat capacity at 300 K.

#### Expansion to first order

Warming at a fixed cell builds up a thermal pressure, positive in compression, whose slope with temperature is Σ c·γᵢ/V over the modes, where c is a mode's heat capacity. Letting the cell yield turns that into α = S·Σ c·γ/V. At 300 K, Cv = 2.5057 k per atom and V = 14.223 Å³ per atom, so Cv/V = 2.4324 MPa/K.

| Direction | γ, weighted by heat capacity | Thermal pressure's slope (MPa/K) | α (10⁻⁶/K) |
| --- | --- | --- | --- |
| xx | 0.622 | 1.512 | 5.74 |
| yy | 0.701 | 1.706 | 20.02 |
| zz | 0.477 | 1.160 | 23.48 |
| yz | −0.020 | −0.049 | −5.81 |
| xz | −0.007 | −0.018 | 1.62 |
| xy | −0.004 | −0.010 | −4.33 |

The first three add up to a volume coefficient of 49.2×10⁻⁶/K, and the shears are engineering strains. The tensor's principal values are 5.4, 18.5, 25.3×10⁻⁶/K. Zero-point motion alone swells the static cell by 0.90% in volume. The heat capacity at constant pressure adds T·V·α·C·α, which is 0.0217 k per atom at 300 K.

| T (K) | γ = αBV/Cv | α along a (10⁻⁶/K) | along b | along c | α volume | Volume over the static one (%) | Cp (J/(K mol of atoms)) |
| --- | --- | --- | --- | --- | --- | --- | --- |
| 30 | 0.422 | 2.00 | −0.17 | 0.44 | 2.88 | 0.904 | 1.620 |
| 40 | 0.508 | 3.20 | −0.10 | 1.73 | 6.21 | 0.909 | 2.901 |
| 50 | 0.551 | 4.43 | 0.10 | 3.31 | 9.95 | 0.917 | 4.286 |
| 75 | 0.599 | 7.24 | 0.95 | 7.55 | 19.22 | 0.953 | 7.625 |
| 100 | 0.614 | 9.46 | 1.89 | 11.39 | 27.03 | 1.012 | 10.460 |
| 125 | 0.614 | 11.08 | 2.74 | 14.48 | 33.06 | 1.087 | 12.806 |
| 150 | 0.607 | 12.23 | 3.45 | 16.86 | 37.59 | 1.176 | 14.749 |
| 200 | 0.588 | 13.68 | 4.53 | 20.06 | 43.56 | 1.380 | 17.673 |
| 250 | 0.572 | 14.49 | 5.25 | 21.97 | 47.06 | 1.607 | 19.655 |
| 300 | 0.561 | 14.97 | 5.74 | 23.17 | 49.24 | 1.848 | 21.015 |
| 350 | 0.553 | 15.28 | 6.08 | 23.95 | 50.66 | 2.098 | 21.972 |
| 400 | 0.547 | 15.48 | 6.32 | 24.49 | 51.64 | 2.354 | 22.666 |
| 450 | 0.543 | 15.63 | 6.50 | 24.88 | 52.33 | 2.614 | 23.184 |
| 500 | 0.540 | 15.74 | 6.63 | 25.16 | 52.84 | 2.877 | 23.583 |
| 600 | 0.535 | 15.88 | 6.82 | 25.54 | 53.52 | 3.409 | 24.151 |
| 700 | 0.533 | 15.96 | 6.93 | 25.78 | 53.95 | 3.947 | 24.537 |
| 800 | 0.531 | 16.02 | 7.01 | 25.93 | 54.22 | 4.488 | 24.820 |
| 900 | 0.530 | 16.06 | 7.06 | 26.04 | 54.41 | 5.031 | 25.040 |
| 1000 | 0.529 | 16.09 | 7.10 | 26.12 | 54.55 | 5.576 | 25.220 |

Under 30 K the mesh is too coarse for the few modes that count.

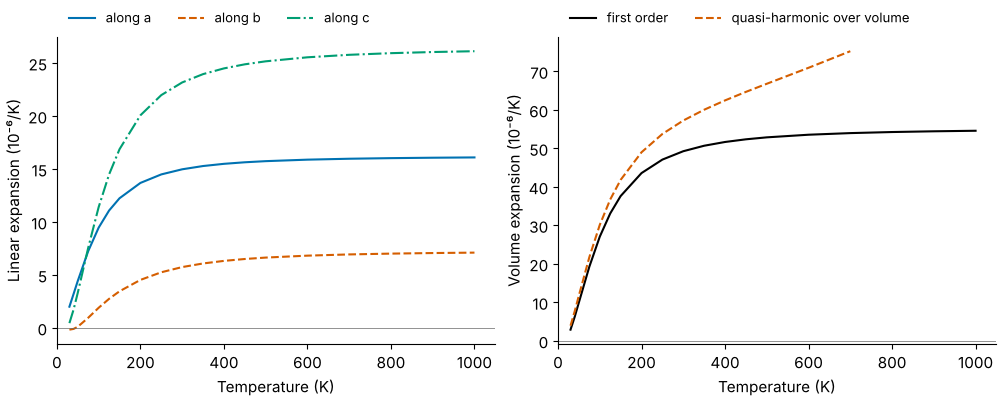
The coefficients of thermal expansion of S7, along the conventional cell's axes to first order (left) and of its volume (right). The quasi-harmonic curve ends where its least free energy leaves the volumes in the fit, or at 1,000 K.

#### The quasi-harmonic approximation over volume

At each of these volumes the cell's shape and the atoms were relaxed in the static potential, and the phonons were calculated again. Energies are in meV per atom, the static one being measured from the static minimum.

| Change (%) | Volume (Å³/atom) | Static energy | Static pressure (GPa) | Lowest mode (THz) | Mean (THz) | Phonons' free energy at 0 K | 300 K | 600 K | 900 K | In the fit |
| --- | --- | --- | --- | --- | --- | --- | --- | --- | --- | --- |
| −3.5 | 13.725 | 1.60 | 1.062 | 0.26 | 8.623 | 53.49 | 17.55 | −84.16 | −223.97 | yes |
| −2.0 | 13.938 | 0.51 | 0.583 | 0.26 | 8.566 | 53.14 | 16.86 | −85.44 | −225.84 | yes |
| −1.0 | 14.080 | 0.13 | 0.284 | 0.26 | 8.530 | 52.91 | 16.40 | −86.27 | −227.08 | yes |
| 0.0 | 14.223 | 0.00 | 0.000 | 0.26 | 8.494 | 52.69 | 15.95 | −87.11 | −228.31 | yes |
| 1.0 | 14.365 | 0.12 | −0.270 | 0.26 | 8.458 | 52.47 | 15.49 | −87.96 | −229.56 | yes |
| 2.0 | 14.507 | 0.48 | −0.529 | 0.27 | 8.422 | 52.25 | 15.03 | −88.82 | −230.84 | yes |
| 3.5 | 14.720 | 1.43 | −0.895 | 0.27 | 8.369 | 51.92 | 14.31 | −90.14 | −232.79 | yes |
| 5.0 | 14.934 | 2.86 | −1.250 | 0.26 | 8.315 | 51.58 | 13.56 | −91.54 | −234.86 | yes |
| 7.0 | 15.218 | 5.56 | −1.888 | 0.28 | 8.229 | 51.05 | 12.53 | −93.40 | −237.58 | no |
| 9.5 | 15.574 | 11.77 | −3.723 | 0.30 | 8.038 | 49.86 | 11.66 | −94.48 | −239.01 | no |

Modes that are imaginary or under 0.1 THz are left out of the sums, and take their entropy with them. So the fit uses the longest run of volumes round the static one in which a real lowest mode keeps a third of its frequency, the share that is left out changes by under 0.05%, the cell relaxed, and the results lie on smooth curves.

The static energy is fitted by a third-order Birch–Murnaghan curve, which gives the calculated pressures within 0.01 GPa, and the phonons' free energy by a parabola, which misses it at 300 K by at most 0.014 meV per atom. Their sum F is least at the equilibrium volume. There B = V·∂²F/∂V², α = (∂s/∂V)/B with s the entropy, and Cp = Cv + T·V·B·α².

| T (K) | Volume (Å³/atom) | B (GPa) | α volume (10⁻⁶/K) | The same to first order | Cp (J/(K mol of atoms)) |
| --- | --- | --- | --- | --- | --- |
| 0 | 14.3547 | 27.0 | 0.0 | 0.0 | 0.000 |
| 50 | 14.3575 | 26.9 | 11.7 | 9.9 | 4.330 |
| 75 | 14.3635 | 26.8 | 21.7 | 19.2 | 7.687 |
| 100 | 14.3729 | 26.7 | 30.1 | 27.0 | 10.531 |
| 125 | 14.3847 | 26.5 | 36.7 | 33.1 | 12.880 |
| 150 | 14.3989 | 26.4 | 41.8 | 37.6 | 14.823 |
| 200 | 14.4318 | 26.0 | 49.0 | 43.6 | 17.748 |
| 250 | 14.4690 | 25.6 | 53.7 | 47.1 | 19.733 |
| 300 | 14.5092 | 25.2 | 57.2 | 49.2 | 21.100 |
| 350 | 14.5518 | 24.8 | 60.0 | 50.7 | 22.068 |
| 400 | 14.5965 | 24.4 | 62.4 | 51.6 | 22.776 |
| 450 | 14.6431 | 24.0 | 64.7 | 52.3 | 23.314 |
| 500 | 14.6911 | 23.5 | 66.8 | 52.8 | 23.736 |
| 600 | 14.7927 | 22.6 | 70.9 | 53.5 | 24.365 |
| 700 | 14.9012 | 21.7 | 75.2 | 53.9 | 24.833 |

By 800 K the least free energy has left the volumes in the fit, and no value is given.

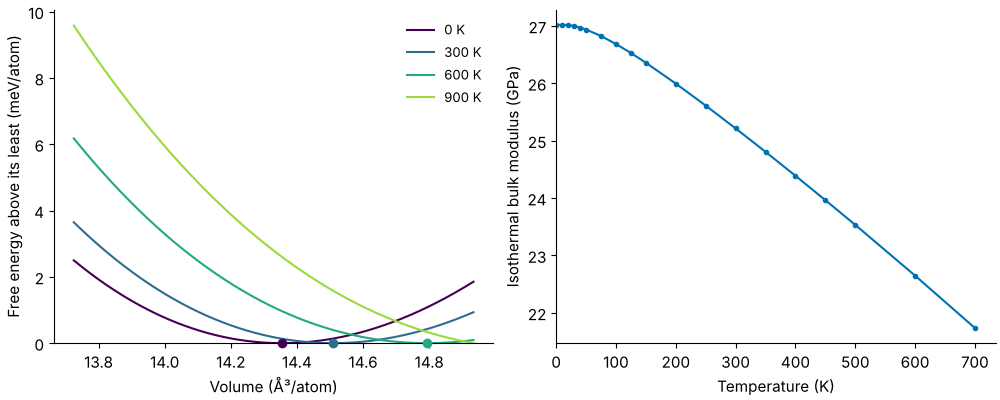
The fitted quasi-harmonic free energy of S7 against volume, each curve measured from its own lowest value, with a dot on each minimum that lies inside the range (left). The bulk modulus is the curvature at the minimum (right).

#### Error bars

The first-order calculation was repeated with a supercell of 1400 atoms, a mesh of 10×10×2 and strains of ±1.0%. Its lowest mode is 0.29 THz. At 300 K the two runs give the following.

| Run | α along a (10⁻⁶/K) | along b | along c | α volume | γ = αBV/Cv | Static B (GPa) | Cp (J/(K mol of atoms)) | Entropy (J/(K mol of atoms)) |
| --- | --- | --- | --- | --- | --- | --- | --- | --- |
| Main | 14.97 | 5.74 | 23.17 | 49.24 | 0.56 | 27.70 | 21.01 | 24.61 |
| Repeated | 15.03 | 5.83 | 22.89 | 49.20 | 0.56 | 27.72 | 21.02 | 24.61 |

The fit over volume was repeated without an outer volume.

| Fit | B (GPa) | α volume (10⁻⁶/K) |
| --- | --- | --- |
| All volumes | 25.21 | 57.21 |
| Without the smallest | 24.91 | 57.91 |
| Without the largest | 25.41 | 55.87 |

| Value | Source | Arithmetic | Change |
| --- | --- | --- | --- |
| Volume expansion, first order (10⁻⁶/K) | supercell, mesh and strain | 49.20 − 49.24 | −0.04 |
| Volume expansion, first order (10⁻⁶/K) | the two theories | 57.21 − 49.24 | 7.97 |
| Volume expansion, quasi-harmonic over volume (10⁻⁶/K) | the two theories | 49.24 − 57.21 | −7.97 |
| Volume expansion, quasi-harmonic over volume (10⁻⁶/K) | the fit's range | 55.87 − 57.21 | −1.34 |
| Grüneisen parameter, αBV/Cv | supercell, mesh and strain | 0.56 − 0.56 | 0.00 |
| Grüneisen parameter, αBV/Cv | the two theories | 7.97 × 0.0114, which is BV/Cv in 10⁶ K | 0.09 |
| Cp (J/(K mol of atoms)) | supercell, mesh and strain | 21.02 − 21.01 | 0.01 |
| Cp (J/(K mol of atoms)) | the expansion's bar | 2 × 7.97/49.24 × 0.18, which is Cp − Cv | 0.06 |
| Vibrational entropy (J/(K mol of atoms)) | supercell, mesh and strain | 24.61 − 24.61 | 0.00 |
| Static bulk modulus (GPa) | supercell, mesh and strain | 27.72 − 27.70 | 0.02 |
| Bulk modulus, quasi-harmonic over volume (GPa) | the fit's range | 24.91 − 25.21 | −0.30 |

A value's bar is the root of the sum of the squares of its changes, and at least one in the last place that is printed.

### The polymorph's values

| At 300 K | Value | Error bar | The bar covers |
| --- | --- | --- | --- |
| Volume expansion, first order (10⁻⁶/K) | 49.2 | ±8.0 | supercell, mesh and strain; the two theories |
| Volume expansion, quasi-harmonic over volume (10⁻⁶/K) | 57.2 | ±8.1 | the two theories; the fit's range |
| Grüneisen parameter, αBV/Cv | 0.56 | ±0.09 | supercell, mesh and strain; the two theories |
| Cp (J/(K mol of atoms)) | 21.01 | ±0.06 | supercell, mesh and strain; the expansion's bar |
| Vibrational entropy (J/(K mol of atoms)) | 24.61 | ±0.01 | supercell, mesh and strain |
| Static bulk modulus (GPa) | 27.7 | ±0.1 | supercell, mesh and strain |
| Bulk modulus, quasi-harmonic over volume (GPa) | 25.2 | ±0.3 | the fit's range |
| Cp (J/(g K)) | 0.524 | ±0.002 | supercell, mesh and strain; the expansion's bar |
| Debye temperature of the hot limit, from the mean square frequency (K) | 612 | not calculated | nothing |

The linear expansion of S7 at 300 K, to first order and in 10⁻⁶/K, is:

| Run | Along a | Along b | Along c | Least principal value | Middle | Greatest |
| --- | --- | --- | --- | --- | --- | --- |
| Main | 15.0 | 5.7 | 23.2 | 5.4 | 18.5 | 25.3 |
| Repeated with other settings | 15.0 | 5.8 | 22.9 | 5.5 | 17.8 | 25.9 |

No bar covers anharmonicity beyond the quasi-harmonic level or the functional's error. The potential has no spins, so magnetic order, its heat capacity and its coupling to the lattice are left out. No separate long-range electric term is added to the phonons, so the splitting of longitudinal from transverse optical modes is missing at Γ and rough near it. Values above room temperature assume that the phase survives. The electrons' heat capacity is left out.

Relaxed in the learned potential, S7 has the same structure as S8, with no atom over 0.01 Å from its counterpart. So these values are that one structure's, and can't tell those polymorphs apart.

The route over volume fits a parabola to the phonons' free energy and entropy. On the same volumes, other polynomials give:

| T (K) | Fit | Volume expansion (10⁻⁶/K) | Bulk modulus (GPa) |
| --- | --- | --- | --- |
| 600 | Parabola, as above | 70.9 | 22.6 |
| 600 | Cubic | 83.6 | 19.8 |
| 600 | Quartic | 83.9 | 19.7 |

So these quasi-harmonic values hang on the fit's order, which no bar covers. The higher orders also follow the noise more, so they don't replace the parabola's.

## Thermal conductivity of the lattice of polymorph S7

The phonons here are calculated in the learned interatomic potential that was used for the structure search.

Phonons carry heat in two ways. Each mode travels as a particle until it is scattered, which gives κ = Σ c·v·v·τ/V from its heat capacity c, group velocity v and lifetime τ. Where branches lie closer together than their widths, heat also passes between them like a wave. That second part, the coherence, comes from the terms of the Green–Kubo formula that join two different branches at one wave vector, each weighted by a Lorentzian of their difference in frequency with the sum of their widths. It is negligible in simple crystals, but its share grows with temperature, and it can dominate in large or soft cells. Both need the modes' widths, and so the cubic part of the energy.

### Polymorph S7

The structure (50 atoms in the primitive cell) is at rest in the potential, and its harmonic constants come from a supercell of 3050 atoms.

#### How anharmonic it is

Six supercells were drawn at each temperature from the harmonic phonons' own distribution of displacements, with zero-point motion and without modes under 0.3 THz. The measure is the rms of the force that the harmonic constants miss, over the rms of the whole force. The test's supercell is smaller than the phonons', and has harmonic constants of its own. Perturbation theory is taken here to be rough where that passes 0.4.

| T (K) | All atoms | O | F | Fe | Pd |
| --- | --- | --- | --- | --- | --- |
| 100 | 0.212 | 0.178 | 0.212 | 0.240 | 0.168 |
| 300 | 0.258 | 0.219 | 0.270 | 0.284 | 0.198 |
| 600 | 0.353 | 0.304 | 0.372 | 0.386 | 0.270 |

#### Third-order force constants

Each atom of the primitive cell was moved by ±0.03 Å along each axis, together with each atom within 5.55 Å of it, in a supercell of 350 atoms. That took 97,776 supercells. From the force F on a third atom, Φ = −[F(+,+) − F(+,−) − F(−,+) + F(−,−)]/(4h²), where h is the step. The constants were kept for the 71,636 ordered sets of three atoms, the first in the primitive cell, that all lie within that range of one another. They should not depend on the order of the three, and averaging over the orders changed them by 0.45%. They should also sum to zero over any one atom, since moving the whole crystal costs nothing. The cut-off breaks that rule slightly, and restoring it changed them by 1.59%.

#### Widths

A mode decays into two others, or merges with one, at a rate given by the golden rule, and its width is that rate over 2π. The sum runs over a mesh of 108 wave vectors, of which 56 are distinct, with tetrahedra for the conservation of energy. Natural isotopes add a width that doesn't depend on temperature. Widths here are full widths in THz, and a lifetime is τ = 1/(2π × width). These are the optical modes at Γ. The rule fails for a mode that is wider than its frequency, and overstates the isotopes' width in a flat branch. No separate long-range electric term is added to the phonons, so the splitting of longitudinal from transverse optical modes is missing at Γ and rough near it.

| Mode | THz | Width at 100 K | 300 K | 600 K | From isotopes | Lifetime at 300 K (ps) |
| --- | --- | --- | --- | --- | --- | --- |
| 4 | 0.58 | 0.0135 | 0.0471 | 0.0960 | 0.0000 | 3.38 |
| 5 | 0.74 | 0.0040 | 0.0158 | 0.0327 | 0.0000 | 10.1 |
| 6 | 0.84 | 0.0044 | 0.0167 | 0.0347 | 0.0000 | 9.51 |
| 7 | 0.92 | 0.0060 | 0.0234 | 0.0484 | 0.0000 | 6.81 |
| 8 | 1.05 | 0.0116 | 0.0431 | 0.0888 | 0.0000 | 3.70 |
| 9 | 1.14 | 0.0086 | 0.0328 | 0.0681 | 0.0000 | 4.85 |
| 10 | 1.35 | 0.0321 | 0.1148 | 0.2351 | 0.0000 | 1.39 |
| 11 | 1.59 | 0.0082 | 0.0332 | 0.0693 | 0.0000 | 4.79 |
| 12 | 1.80 | 0.0078 | 0.0324 | 0.0679 | 0.0000 | 4.91 |
| 13 | 1.97 | 0.0261 | 0.1006 | 0.2081 | 0.0000 | 1.58 |
| 14 | 2.11 | 0.0224 | 0.0870 | 0.1799 | 0.0000 | 1.83 |
| 15 | 2.15 | 0.0247 | 0.0956 | 0.1977 | 0.0000 | 1.66 |
| 16 | 2.22 | 0.0188 | 0.0748 | 0.1559 | 0.0001 | 2.13 |
| 17 | 2.36 | 0.0234 | 0.0864 | 0.1794 | 0.0000 | 1.84 |
| 18 | 2.59 | 0.0269 | 0.1062 | 0.2206 | 0.0001 | 1.50 |
| 19 | 2.66 | 0.0276 | 0.1131 | 0.2366 | 0.0001 | 1.41 |
| 20 | 2.78 | 0.0221 | 0.0923 | 0.1941 | 0.0000 | 1.72 |
| 21 | 2.87 | 0.0374 | 0.1410 | 0.2922 | 0.0001 | 1.13 |
| 22 | 2.95 | 0.0327 | 0.1292 | 0.2697 | 0.0000 | 1.23 |
| 23 | 3.01 | 0.0281 | 0.1157 | 0.2431 | 0.0001 | 1.37 |
| 24 | 3.11 | 0.0228 | 0.0985 | 0.2086 | 0.0002 | 1.61 |
| 25 | 3.21 | 0.0491 | 0.1736 | 0.3573 | 0.0001 | 0.916 |
| 26 | 3.37 | 0.0216 | 0.0824 | 0.1714 | 0.0015 | 1.90 |
| 27 | 3.44 | 0.0114 | 0.0451 | 0.0942 | 0.0041 | 3.24 |
| 28 | 3.48 | 0.0164 | 0.0622 | 0.1287 | 0.0037 | 2.41 |
| 29 | 3.53 | 0.0228 | 0.0869 | 0.1811 | 0.0018 | 1.79 |
| 30 | 3.58 | 0.0110 | 0.0434 | 0.0906 | 0.0040 | 3.36 |
| 31 | 3.66 | 0.0198 | 0.0763 | 0.1587 | 0.0013 | 2.05 |
| 32 | 3.71 | 0.0165 | 0.0615 | 0.1270 | 0.0017 | 2.52 |
| 33 | 3.73 | 0.0405 | 0.1452 | 0.2992 | 0.0008 | 1.09 |
| 34 | 3.79 | 0.0259 | 0.0912 | 0.1875 | 0.0011 | 1.72 |
| 35 | 3.87 | 0.0202 | 0.0828 | 0.1743 | 0.0007 | 1.91 |
| 36 | 3.90 | 0.0282 | 0.1013 | 0.2096 | 0.0011 | 1.55 |
| 37 | 4.10 | 0.0163 | 0.0669 | 0.1420 | 0.0024 | 2.30 |
| 38 | 4.16 | 0.0285 | 0.1125 | 0.2354 | 0.0003 | 1.41 |
| 39 | 4.27 | 0.0222 | 0.0860 | 0.1794 | 0.0008 | 1.83 |
| 40 | 4.40 | 0.0191 | 0.0713 | 0.1477 | 0.0027 | 2.15 |
| 41 | 4.46 | 0.0355 | 0.1311 | 0.2719 | 0.0003 | 1.21 |
| 42 | 4.58 | 0.0336 | 0.1247 | 0.2593 | 0.0005 | 1.27 |
| 43 | 4.73 | 0.0474 | 0.1720 | 0.3551 | 0.0001 | 0.925 |
| 44 | 4.92 | 0.0316 | 0.1176 | 0.2445 | 0.0006 | 1.35 |
| 45 | 5.03 | 0.0347 | 0.1206 | 0.2485 | 0.0021 | 1.30 |
| 46 | 5.09 | 0.0574 | 0.1907 | 0.3911 | 0.0009 | 0.831 |
| 47 | 5.15 | 0.0714 | 0.2319 | 0.4726 | 0.0001 | 0.686 |
| 48 | 5.16 | 0.0421 | 0.1498 | 0.3091 | 0.0005 | 1.06 |
| 49 | 5.17 | 0.0528 | 0.1776 | 0.3665 | 0.0017 | 0.888 |
| 50 | 5.19 | 0.0905 | 0.2766 | 0.5605 | 0.0003 | 0.575 |
| 51 | 5.26 | 0.0584 | 0.1878 | 0.3833 | 0.0005 | 0.845 |
| 52 | 5.50 | 0.0375 | 0.1316 | 0.2728 | 0.0004 | 1.21 |
| 53 | 5.57 | 0.0422 | 0.1459 | 0.3004 | 0.0001 | 1.09 |
| 54 | 5.63 | 0.0444 | 0.1608 | 0.3360 | 0.0002 | 0.989 |
| 55 | 5.71 | 0.0416 | 0.1434 | 0.2972 | 0.0002 | 1.11 |
| 56 | 5.77 | 0.0492 | 0.1656 | 0.3405 | 0.0002 | 0.960 |
| 57 | 5.81 | 0.0335 | 0.1218 | 0.2534 | 0.0002 | 1.30 |
| 58 | 5.99 | 0.0419 | 0.1545 | 0.3239 | 0.0004 | 1.03 |
| 59 | 6.04 | 0.0372 | 0.1469 | 0.3120 | 0.0003 | 1.08 |
| 60 | 6.15 | 0.0476 | 0.1710 | 0.3552 | 0.0004 | 0.929 |
| 61 | 6.20 | 0.0477 | 0.1588 | 0.3271 | 0.0005 | 0.999 |
| 62 | 6.25 | 0.0336 | 0.1389 | 0.2967 | 0.0004 | 1.14 |
| 63 | 6.33 | 0.0385 | 0.1457 | 0.3067 | 0.0004 | 1.09 |
| 64 | 6.41 | 0.0416 | 0.1569 | 0.3302 | 0.0004 | 1.01 |
| 65 | 6.44 | 0.0426 | 0.1524 | 0.3167 | 0.0007 | 1.04 |
| 66 | 6.46 | 0.0398 | 0.1487 | 0.3131 | 0.0004 | 1.07 |
| 67 | 6.64 | 0.0389 | 0.1505 | 0.3174 | 0.0006 | 1.05 |
| 68 | 6.78 | 0.0427 | 0.1507 | 0.3137 | 0.0004 | 1.05 |
| 69 | 6.86 | 0.0400 | 0.1552 | 0.3280 | 0.0003 | 1.02 |
| 70 | 6.91 | 0.0556 | 0.1969 | 0.4095 | 0.0002 | 0.808 |
| 71 | 7.00 | 0.0602 | 0.1958 | 0.4011 | 0.0004 | 0.811 |
| 72 | 7.06 | 0.0586 | 0.2063 | 0.4295 | 0.0004 | 0.770 |
| 73 | 7.17 | 0.0571 | 0.1845 | 0.3790 | 0.0002 | 0.862 |
| 74 | 7.20 | 0.0508 | 0.1660 | 0.3420 | 0.0004 | 0.956 |
| 75 | 7.28 | 0.0713 | 0.2178 | 0.4420 | 0.0011 | 0.727 |
| 76 | 7.45 | 0.0648 | 0.1916 | 0.3875 | 0.0026 | 0.820 |
| 77 | 7.50 | 0.0490 | 0.1389 | 0.2784 | 0.0028 | 1.12 |
| 78 | 7.55 | 0.0530 | 0.1550 | 0.3125 | 0.0013 | 1.02 |
| 79 | 7.75 | 0.0600 | 0.1685 | 0.3376 | 0.0019 | 0.934 |
| 80 | 7.81 | 0.0607 | 0.1773 | 0.3580 | 0.0017 | 0.889 |
| 81 | 7.82 | 0.0573 | 0.1766 | 0.3597 | 0.0007 | 0.898 |
| 82 | 7.90 | 0.0685 | 0.2063 | 0.4193 | 0.0006 | 0.769 |
| 83 | 7.96 | 0.0746 | 0.2292 | 0.4670 | 0.0003 | 0.693 |
| 84 | 8.16 | 0.0845 | 0.2566 | 0.5239 | 0.0010 | 0.618 |
| 85 | 8.37 | 0.0953 | 0.2989 | 0.6151 | 0.0002 | 0.532 |
| 86 | 8.41 | 0.0804 | 0.2440 | 0.4974 | 0.0009 | 0.650 |
| 87 | 8.44 | 0.0980 | 0.2919 | 0.5942 | 0.0007 | 0.544 |
| 88 | 8.50 | 0.0869 | 0.2657 | 0.5447 | 0.0011 | 0.597 |
| 89 | 8.59 | 0.0651 | 0.1973 | 0.4030 | 0.0001 | 0.807 |
| 90 | 8.59 | 0.1090 | 0.3616 | 0.7533 | 0.0010 | 0.439 |
| 91 | 8.69 | 0.0895 | 0.2699 | 0.5516 | 0.0003 | 0.589 |
| 92 | 8.79 | 0.0878 | 0.2646 | 0.5406 | 0.0004 | 0.601 |
| 93 | 8.99 | 0.1241 | 0.3935 | 0.8124 | 0.0003 | 0.404 |
| 94 | 9.11 | 0.1269 | 0.3707 | 0.7528 | 0.0007 | 0.429 |
| 95 | 9.20 | 0.1224 | 0.3637 | 0.7427 | 0.0005 | 0.437 |
| 96 | 9.32 | 0.1356 | 0.4123 | 0.8465 | 0.0002 | 0.386 |
| 97 | 9.45 | 0.1335 | 0.3797 | 0.7696 | 0.0012 | 0.418 |
| 98 | 9.57 | 0.1321 | 0.3747 | 0.7583 | 0.0004 | 0.424 |
| 99 | 9.63 | 0.1098 | 0.3260 | 0.6674 | 0.0007 | 0.487 |
| 100 | 10.04 | 0.1259 | 0.3418 | 0.6854 | 0.0006 | 0.465 |
| 101 | 10.21 | 0.1352 | 0.3771 | 0.7637 | 0.0019 | 0.420 |
| 102 | 10.28 | 0.1325 | 0.3627 | 0.7311 | 0.0006 | 0.438 |
| 103 | 10.48 | 0.1429 | 0.3776 | 0.7540 | 0.0006 | 0.421 |
| 104 | 10.56 | 0.1538 | 0.4018 | 0.7999 | 0.0008 | 0.395 |
| 105 | 10.60 | 0.1411 | 0.3655 | 0.7266 | 0.0014 | 0.434 |
| 106 | 10.81 | 0.1317 | 0.3459 | 0.6904 | 0.0009 | 0.459 |
| 107 | 10.91 | 0.1293 | 0.3439 | 0.6874 | 0.0016 | 0.461 |
| 108 | 11.00 | 0.1403 | 0.3624 | 0.7203 | 0.0014 | 0.437 |
| 109 | 11.09 | 0.1359 | 0.3615 | 0.7225 | 0.0013 | 0.439 |
| 110 | 11.15 | 0.1358 | 0.3475 | 0.6897 | 0.0019 | 0.456 |
| 111 | 12.42 | 0.1424 | 0.3962 | 0.7993 | 0.0001 | 0.402 |
| 112 | 12.95 | 0.0753 | 0.2184 | 0.4454 | 0.0011 | 0.725 |
| 113 | 13.06 | 0.0949 | 0.2584 | 0.5209 | 0.0021 | 0.611 |
| 114 | 13.15 | 0.0584 | 0.1956 | 0.4110 | 0.0041 | 0.797 |
| 115 | 13.21 | 0.1262 | 0.3532 | 0.7165 | 0.0019 | 0.448 |
| 116 | 13.36 | 0.1410 | 0.3791 | 0.7621 | 0.0005 | 0.419 |
| 117 | 13.46 | 0.0386 | 0.1187 | 0.2452 | 0.0001 | 1.34 |
| 118 | 13.53 | 0.1433 | 0.3923 | 0.7931 | 0.0002 | 0.405 |
| 119 | 13.74 | 0.1017 | 0.2812 | 0.5704 | 0.0013 | 0.563 |
| 120 | 13.78 | 0.1272 | 0.3497 | 0.7073 | 0.0004 | 0.455 |
| 121 | 13.94 | 0.1435 | 0.3742 | 0.7492 | 0.0006 | 0.425 |
| 122 | 14.22 | 0.1894 | 0.4347 | 0.8484 | 0.0003 | 0.366 |
| 123 | 14.50 | 0.1464 | 0.3494 | 0.6868 | 0.0010 | 0.454 |
| 124 | 14.51 | 0.1363 | 0.3183 | 0.6222 | 0.0008 | 0.499 |
| 125 | 14.61 | 0.1513 | 0.3558 | 0.6968 | 0.0010 | 0.446 |
| 126 | 14.78 | 0.1481 | 0.3548 | 0.6974 | 0.0012 | 0.447 |
| 127 | 14.88 | 0.1256 | 0.2988 | 0.5863 | 0.0015 | 0.530 |
| 128 | 15.03 | 0.0762 | 0.1841 | 0.3618 | 0.0051 | 0.841 |
| 129 | 15.14 | 0.1130 | 0.2519 | 0.4870 | 0.0012 | 0.629 |
| 130 | 15.20 | 0.0453 | 0.1160 | 0.2306 | 0.0115 | 1.25 |
| 131 | 15.33 | 0.0962 | 0.2279 | 0.4463 | 0.0015 | 0.694 |
| 132 | 15.35 | 0.1245 | 0.2778 | 0.5375 | 0.0018 | 0.569 |
| 133 | 15.55 | 0.0821 | 0.2181 | 0.4365 | 0.0057 | 0.711 |
| 134 | 15.64 | 0.1372 | 0.2999 | 0.5787 | 0.0005 | 0.530 |
| 135 | 15.71 | 0.1752 | 0.3753 | 0.7208 | 0.0009 | 0.423 |
| 136 | 15.75 | 0.1829 | 0.3870 | 0.7408 | 0.0004 | 0.411 |
| 137 | 15.90 | 0.1890 | 0.4145 | 0.7991 | 0.0007 | 0.383 |
| 138 | 15.93 | 0.1782 | 0.3886 | 0.7472 | 0.0005 | 0.409 |
| 139 | 15.97 | 0.1024 | 0.2689 | 0.5367 | 0.0003 | 0.591 |
| 140 | 16.06 | 0.1400 | 0.3227 | 0.6286 | 0.0016 | 0.491 |
| 141 | 17.64 | 0.3062 | 0.6016 | 1.1239 | 0.0000 | 0.265 |
| 142 | 17.85 | 0.3414 | 0.6606 | 1.2301 | 0.0001 | 0.241 |
| 143 | 18.65 | 0.4885 | 0.8902 | 1.6328 | 0.0002 | 0.179 |
| 144 | 18.83 | 0.4655 | 0.8322 | 1.5203 | 0.0004 | 0.191 |
| 145 | 18.93 | 0.2943 | 0.5384 | 0.9875 | 0.0026 | 0.294 |
| 146 | 19.01 | 0.3033 | 0.5431 | 0.9918 | 0.0270 | 0.279 |
| 147 | 19.08 | 0.3108 | 0.5616 | 1.0275 | 0.0002 | 0.283 |
| 148 | 19.35 | 0.3891 | 0.7025 | 1.2830 | 0.0000 | 0.227 |
| 149 | 19.74 | 0.1981 | 0.3487 | 0.6336 | 0.0000 | 0.456 |
| 150 | 20.11 | 0.2492 | 0.4366 | 0.7912 | 0.0000 | 0.365 |

Over the whole mesh at 300 K, with the branches numbered by frequency and the means weighted by heat capacity:

| Branch | Mean THz | Heat capacity (kJ/(m³ K)) | Mean speed (km/s) | Mean width (THz) | Particle conductivity (mW/(m K)) |
| --- | --- | --- | --- | --- | --- |
| 1 | 1.34 | 19.2 | 1.137 | 0.0464 | 80.1 |
| 2 | 1.47 | 19.1 | 1.278 | 0.0306 | 124.2 |
| 3 | 1.58 | 19.1 | 1.228 | 0.0314 | 108.0 |
| 4 | 1.67 | 19.3 | 1.260 | 0.0349 | 86.4 |
| 5 | 1.80 | 19.3 | 1.299 | 0.0439 | 57.1 |
| 6 | 1.90 | 19.3 | 1.251 | 0.0417 | 58.3 |
| 7 | 1.99 | 19.2 | 1.331 | 0.0436 | 62.2 |
| 8 | 2.09 | 19.2 | 1.201 | 0.0500 | 42.0 |
| 9 | 2.19 | 19.2 | 1.082 | 0.0578 | 32.5 |
| 10 | 2.30 | 19.2 | 1.098 | 0.0634 | 30.1 |
| 11 | 2.41 | 19.2 | 0.988 | 0.0630 | 22.4 |
| 12 | 2.51 | 19.2 | 0.894 | 0.0609 | 18.2 |
| 13 | 2.60 | 19.1 | 0.836 | 0.0671 | 13.9 |
| 14 | 2.68 | 19.1 | 0.869 | 0.0724 | 14.0 |
| 15 | 2.76 | 19.1 | 0.750 | 0.0748 | 10.2 |
| 16 | 2.85 | 19.1 | 0.783 | 0.0781 | 10.6 |
| 17 | 2.93 | 19.1 | 0.724 | 0.0804 | 8.4 |
| 18 | 3.01 | 19.0 | 0.692 | 0.0793 | 8.1 |
| 19 | 3.08 | 19.0 | 0.592 | 0.0791 | 6.1 |
| 20 | 3.16 | 19.0 | 0.680 | 0.0853 | 7.1 |
| 21 | 3.23 | 19.0 | 0.566 | 0.0834 | 4.9 |
| 22 | 3.30 | 19.0 | 0.570 | 0.0842 | 5.2 |
| 23 | 3.37 | 19.0 | 0.474 | 0.0758 | 4.0 |
| 24 | 3.43 | 18.9 | 0.377 | 0.0769 | 2.8 |
| 25 | 3.50 | 18.9 | 0.388 | 0.0765 | 2.6 |
| 26 | 3.55 | 18.9 | 0.380 | 0.0711 | 2.8 |
| 27 | 3.62 | 18.9 | 0.402 | 0.0750 | 3.0 |
| 28 | 3.67 | 18.9 | 0.462 | 0.0795 | 3.6 |
| 29 | 3.74 | 18.8 | 0.404 | 0.0833 | 2.5 |
| 30 | 3.80 | 18.8 | 0.453 | 0.0891 | 2.8 |
| 31 | 3.87 | 18.8 | 0.506 | 0.0934 | 3.5 |
| 32 | 3.93 | 18.8 | 0.523 | 0.0997 | 3.6 |
| 33 | 4.00 | 18.8 | 0.574 | 0.1034 | 4.0 |
| 34 | 4.07 | 18.7 | 0.571 | 0.1002 | 4.1 |
| 35 | 4.13 | 18.7 | 0.594 | 0.1047 | 4.5 |
| 36 | 4.20 | 18.7 | 0.542 | 0.1050 | 3.6 |
| 37 | 4.28 | 18.7 | 0.482 | 0.1089 | 2.6 |
| 38 | 4.36 | 18.6 | 0.513 | 0.1053 | 3.2 |
| 39 | 4.44 | 18.6 | 0.470 | 0.1096 | 2.5 |
| 40 | 4.52 | 18.6 | 0.439 | 0.1062 | 2.4 |
| 41 | 4.59 | 18.6 | 0.434 | 0.1164 | 2.0 |
| 42 | 4.68 | 18.5 | 0.443 | 0.1241 | 2.1 |
| 43 | 4.77 | 18.5 | 0.368 | 0.1355 | 1.2 |
| 44 | 4.85 | 18.5 | 0.435 | 0.1220 | 1.9 |
| 45 | 4.93 | 18.4 | 0.423 | 0.1337 | 1.6 |
| 46 | 5.00 | 18.4 | 0.466 | 0.1332 | 2.4 |
| 47 | 5.06 | 18.4 | 0.428 | 0.1399 | 1.9 |
| 48 | 5.13 | 18.4 | 0.386 | 0.1463 | 1.4 |
| 49 | 5.20 | 18.3 | 0.414 | 0.1418 | 1.5 |
| 50 | 5.27 | 18.3 | 0.408 | 0.1543 | 1.4 |
| 51 | 5.35 | 18.3 | 0.430 | 0.1469 | 1.6 |
| 52 | 5.43 | 18.2 | 0.381 | 0.1471 | 1.3 |
| 53 | 5.51 | 18.2 | 0.351 | 0.1447 | 1.1 |
| 54 | 5.58 | 18.2 | 0.310 | 0.1444 | 0.8 |
| 55 | 5.66 | 18.1 | 0.351 | 0.1494 | 1.0 |
| 56 | 5.73 | 18.1 | 0.346 | 0.1487 | 1.1 |
| 57 | 5.78 | 18.1 | 0.398 | 0.1510 | 1.3 |
| 58 | 5.84 | 18.1 | 0.359 | 0.1505 | 1.1 |
| 59 | 5.92 | 18.0 | 0.460 | 0.1531 | 1.7 |
| 60 | 5.99 | 18.0 | 0.431 | 0.1564 | 1.5 |
| 61 | 6.05 | 18.0 | 0.407 | 0.1539 | 1.4 |
| 62 | 6.11 | 17.9 | 0.434 | 0.1560 | 1.5 |
| 63 | 6.18 | 17.9 | 0.367 | 0.1587 | 1.0 |
| 64 | 6.23 | 17.9 | 0.426 | 0.1588 | 1.4 |
| 65 | 6.30 | 17.9 | 0.445 | 0.1630 | 1.4 |
| 66 | 6.37 | 17.8 | 0.481 | 0.1655 | 1.7 |
| 67 | 6.44 | 17.8 | 0.494 | 0.1622 | 1.8 |
| 68 | 6.49 | 17.8 | 0.486 | 0.1609 | 1.7 |
| 69 | 6.55 | 17.7 | 0.429 | 0.1633 | 1.3 |
| 70 | 6.62 | 17.7 | 0.567 | 0.1705 | 2.3 |
| 71 | 6.70 | 17.7 | 0.524 | 0.1720 | 2.0 |
| 72 | 6.75 | 17.6 | 0.591 | 0.1749 | 2.6 |
| 73 | 6.82 | 17.6 | 0.551 | 0.1726 | 2.2 |
| 74 | 6.89 | 17.6 | 0.595 | 0.1760 | 2.6 |
| 75 | 6.96 | 17.5 | 0.635 | 0.1721 | 3.0 |
| 76 | 7.03 | 17.5 | 0.673 | 0.1705 | 3.1 |
| 77 | 7.09 | 17.5 | 0.635 | 0.1722 | 2.8 |
| 78 | 7.16 | 17.4 | 0.621 | 0.1709 | 2.7 |
| 79 | 7.26 | 17.4 | 0.754 | 0.1872 | 3.7 |
| 80 | 7.34 | 17.3 | 0.707 | 0.1889 | 3.1 |
| 81 | 7.42 | 17.3 | 0.685 | 0.2073 | 2.4 |
| 82 | 7.49 | 17.2 | 0.685 | 0.2142 | 2.4 |
| 83 | 7.57 | 17.2 | 0.805 | 0.2222 | 3.1 |
| 84 | 7.66 | 17.2 | 0.747 | 0.2235 | 2.8 |
| 85 | 7.77 | 17.1 | 0.750 | 0.2263 | 2.7 |
| 86 | 7.89 | 17.0 | 0.745 | 0.2424 | 2.4 |
| 87 | 8.06 | 16.9 | 0.647 | 0.2678 | 1.7 |
| 88 | 8.17 | 16.9 | 0.531 | 0.2840 | 1.1 |
| 89 | 8.31 | 16.8 | 0.428 | 0.2837 | 0.7 |
| 90 | 8.43 | 16.7 | 0.441 | 0.2765 | 0.9 |
| 91 | 8.50 | 16.7 | 0.427 | 0.2848 | 0.8 |
| 92 | 8.59 | 16.6 | 0.467 | 0.2858 | 0.9 |
| 93 | 8.73 | 16.5 | 0.442 | 0.3046 | 0.7 |
| 94 | 8.95 | 16.4 | 0.689 | 0.3380 | 1.5 |
| 95 | 9.22 | 16.2 | 0.473 | 0.3326 | 0.8 |
| 96 | 9.45 | 16.1 | 0.412 | 0.3674 | 0.5 |
| 97 | 9.62 | 16.0 | 0.427 | 0.3616 | 0.6 |
| 98 | 9.94 | 15.8 | 0.635 | 0.3664 | 1.3 |
| 99 | 10.06 | 15.7 | 0.587 | 0.3550 | 1.1 |
| 100 | 10.29 | 15.6 | 0.557 | 0.3656 | 0.9 |
| 101 | 10.47 | 15.4 | 0.519 | 0.3676 | 0.8 |
| 102 | 10.59 | 15.4 | 0.544 | 0.3584 | 0.8 |
| 103 | 10.80 | 15.2 | 0.484 | 0.3502 | 0.7 |
| 104 | 11.02 | 15.1 | 0.519 | 0.3615 | 0.7 |
| 105 | 11.19 | 15.0 | 0.787 | 0.4018 | 1.4 |
| 106 | 11.30 | 14.9 | 0.755 | 0.3812 | 1.4 |
| 107 | 11.43 | 14.8 | 0.905 | 0.4035 | 2.0 |
| 108 | 11.55 | 14.7 | 0.842 | 0.3983 | 1.7 |
| 109 | 11.81 | 14.5 | 1.119 | 0.4184 | 2.8 |
| 110 | 11.89 | 14.5 | 1.113 | 0.4055 | 2.9 |
| 111 | 12.39 | 14.1 | 0.211 | 0.3714 | 0.1 |
| 112 | 12.98 | 13.7 | 0.133 | 0.2648 | 0.1 |
| 113 | 13.21 | 13.6 | 0.296 | 0.1976 | 0.5 |
| 114 | 13.34 | 13.5 | 0.328 | 0.2989 | 0.3 |
| 115 | 13.47 | 13.4 | 0.449 | 0.3536 | 0.5 |
| 116 | 13.57 | 13.3 | 0.360 | 0.2397 | 0.6 |
| 117 | 13.78 | 13.1 | 0.557 | 0.3031 | 1.3 |
| 118 | 13.86 | 13.1 | 0.458 | 0.3569 | 0.6 |
| 119 | 13.96 | 13.0 | 0.502 | 0.3018 | 1.2 |
| 120 | 14.09 | 12.9 | 0.450 | 0.2987 | 0.6 |
| 121 | 14.22 | 12.8 | 0.427 | 0.3355 | 0.5 |
| 122 | 14.32 | 12.8 | 0.394 | 0.3438 | 0.4 |
| 123 | 14.47 | 12.7 | 0.290 | 0.3106 | 0.2 |
| 124 | 14.57 | 12.6 | 0.345 | 0.3205 | 0.3 |
| 125 | 14.67 | 12.5 | 0.362 | 0.2955 | 0.4 |
| 126 | 14.79 | 12.4 | 0.281 | 0.2776 | 0.2 |
| 127 | 14.88 | 12.4 | 0.282 | 0.2431 | 0.3 |
| 128 | 14.96 | 12.3 | 0.301 | 0.2355 | 0.3 |
| 129 | 15.06 | 12.2 | 0.299 | 0.2274 | 0.3 |
| 130 | 15.19 | 12.1 | 0.207 | 0.2877 | 0.1 |
| 131 | 15.31 | 12.0 | 0.224 | 0.3141 | 0.1 |
| 132 | 15.39 | 12.0 | 0.187 | 0.2767 | 0.1 |
| 133 | 15.47 | 11.9 | 0.247 | 0.2805 | 0.2 |
| 134 | 15.54 | 11.9 | 0.260 | 0.3205 | 0.2 |
| 135 | 15.62 | 11.8 | 0.252 | 0.3464 | 0.2 |
| 136 | 15.72 | 11.8 | 0.272 | 0.3608 | 0.2 |
| 137 | 15.81 | 11.7 | 0.187 | 0.3861 | 0.1 |
| 138 | 15.86 | 11.7 | 0.129 | 0.3797 | 0.0 |
| 139 | 15.94 | 11.6 | 0.192 | 0.3748 | 0.1 |
| 140 | 16.06 | 11.5 | 0.153 | 0.3760 | 0.0 |
| 141 | 17.86 | 10.2 | 0.451 | 0.7097 | 0.2 |
| 142 | 18.04 | 10.1 | 0.378 | 0.7382 | 0.1 |
| 143 | 18.43 | 9.9 | 0.479 | 0.7193 | 0.2 |
| 144 | 18.60 | 9.7 | 0.476 | 0.7357 | 0.2 |
| 145 | 18.72 | 9.7 | 0.502 | 0.7093 | 0.2 |
| 146 | 18.94 | 9.5 | 0.309 | 0.6184 | 0.1 |
| 147 | 19.10 | 9.4 | 0.072 | 0.5833 | 0.0 |
| 148 | 19.26 | 9.3 | 0.092 | 0.7441 | 0.0 |
| 149 | 19.55 | 9.1 | 0.289 | 0.4260 | 0.1 |
| 150 | 19.89 | 8.9 | 0.311 | 0.4711 | 0.1 |

The heat capacity comes to 2.43 MJ/(m³ K), and the last column to 0.998 W/(m K). The mean mode moves at 0.56 km/s and has a width of 0.21 THz, against a mean spacing between branches of 20.10/150 = 0.13 THz. Weighted by the particle conductivity, the median speed is 1.67 km/s, the median lifetime 4.1 ps and the median mean free path 7.3 nm.

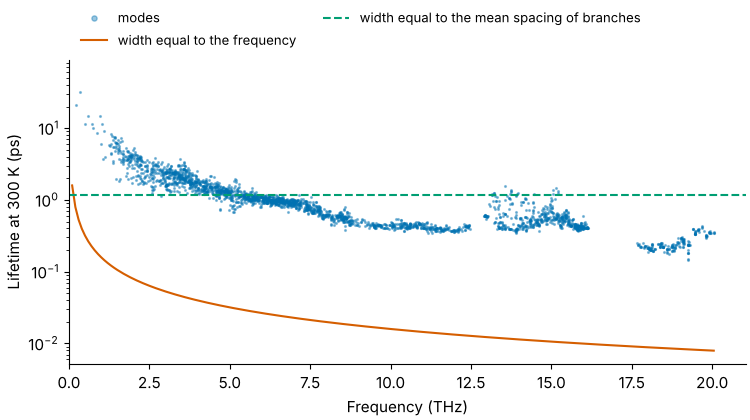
The lifetimes at 300 K of 2,500 modes of S7, picked at random from the mesh's distinct wave vectors. Modes below the dashed line overlap their neighbours, as do some above it where branches crowd. Below the solid line a mode would hardly oscillate, and none of those drawn lies there.

#### The conductivity

Conductivities are in W/(m K). x, y and z are the Cartesian axes in which the conventional cell's unit vectors are a = (−0.476, −0.879, 0.000), b = (−1.000, 0.000, 0.000), c = (−0.035, −0.057, −0.998).

| T (K) | xx | yy | zz | yz | xz | xy | Mean as particles | Mean between branches | Mean in total | Width ÷ frequency, capped at 100%, mean by heat capacity |
| --- | --- | --- | --- | --- | --- | --- | --- | --- | --- | --- |
| 50 | 14.809 | 9.172 | 3.785 | −0.048 | −0.188 | 0.903 | 9.212 | 0.044 | 9.256 | 0.2% |
| 100 | 5.651 | 3.784 | 1.555 | −0.034 | −0.085 | 0.324 | 3.420 | 0.243 | 3.663 | 0.7% |
| 150 | 3.754 | 2.646 | 1.184 | −0.043 | −0.082 | 0.204 | 2.107 | 0.421 | 2.528 | 1.2% |
| 200 | 2.980 | 2.179 | 1.070 | −0.053 | −0.088 | 0.159 | 1.532 | 0.544 | 2.076 | 1.7% |
| 300 | 2.293 | 1.757 | 0.999 | −0.065 | −0.097 | 0.119 | 0.998 | 0.686 | 1.683 | 2.7% |
| 400 | 1.968 | 1.554 | 0.976 | −0.070 | −0.098 | 0.099 | 0.742 | 0.758 | 1.499 | 3.6% |
| 500 | 1.775 | 1.431 | 0.963 | −0.071 | −0.096 | 0.086 | 0.591 | 0.798 | 1.390 | 4.5% |
| 600 | 1.644 | 1.347 | 0.954 | −0.071 | −0.092 | 0.075 | 0.492 | 0.823 | 1.315 | 5.4% |
| 750 | 1.508 | 1.259 | 0.944 | −0.069 | −0.086 | 0.064 | 0.393 | 0.845 | 1.237 | 6.8% |
| 900 | 1.414 | 1.197 | 0.935 | −0.067 | −0.080 | 0.055 | 0.327 | 0.855 | 1.182 | 8.1% |

At 300 K the principal values are 0.988, 1.73 and 2.33, and the terms between branches give 41% of the mean. From 300 to 600 K the mean goes as T to the power −0.36, where particles with a classical heat capacity would give −1. The value at 50 K hangs on few modes, and is the least sure.

With the heat capacity C, the mean conductivity gives the diffusivity κ/C, which sets how fast a change of temperature spreads, and the effusivity √(κC), which sets how much heat a surface takes up.

| T (K) | κ (W/(m K)) | C (MJ/(m³ K)) | Diffusivity (mm²/s) | Effusivity (W √s/(m² K)) |
| --- | --- | --- | --- | --- |
| 100 | 3.66 | 1.22 | 3.01 | 2110 |
| 300 | 1.68 | 2.43 | 0.692 | 2020 |
| 600 | 1.31 | 2.77 | 0.475 | 1910 |

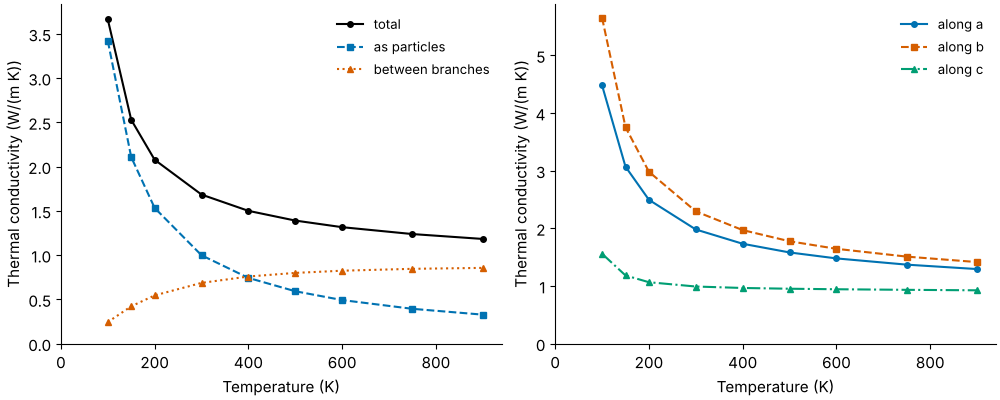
The lattice's thermal conductivity of S7, from the first run (on a mesh, with Lorentzian lines), as the mean over directions with its two parts (left), and in total along the conventional cell's axes (right).

#### Which phonons carry it

| Frequency (THz) | Particle conductivity at 300 K (mW/(m K)) |
| --- | --- |
| 0.00 to 1.01 | 211.1 |
| 1.01 to 2.01 | 402.6 |
| 2.01 to 3.02 | 170.5 |
| 3.02 to 4.02 | 60.1 |
| 4.02 to 5.03 | 34.6 |
| 5.03 to 6.03 | 19.5 |
| 6.03 to 7.04 | 28.7 |
| 7.04 to 8.04 | 30.5 |
| 8.04 to 9.05 | 7.7 |
| 9.05 to 10.05 | 4.1 |
| 10.05 to 11.06 | 5.2 |
| 11.06 to 12.07 | 10.6 |
| 12.07 to 13.07 | 1.1 |
| 13.07 to 14.08 | 5.3 |
| 14.08 to 15.08 | 3.1 |
| 15.08 to 16.09 | 1.4 |
| 16.09 to 17.09 | 0.0 |
| 17.09 to 18.10 | 0.3 |
| 18.10 to 19.10 | 0.9 |
| 19.10 to 20.11 | 0.2 |

| Mean free path up to (nm) | Share of the particle conductivity |
| --- | --- |
| 0.24 | 0.8% |
| 0.48 | 4.4% |
| 0.96 | 12.7% |
| 1.9 | 22.4% |
| 3.9 | 33.9% |
| 7.7 | 51.0% |
| 15 | 75.8% |
| 31 | 93.6% |
| 62 | 95.0% |

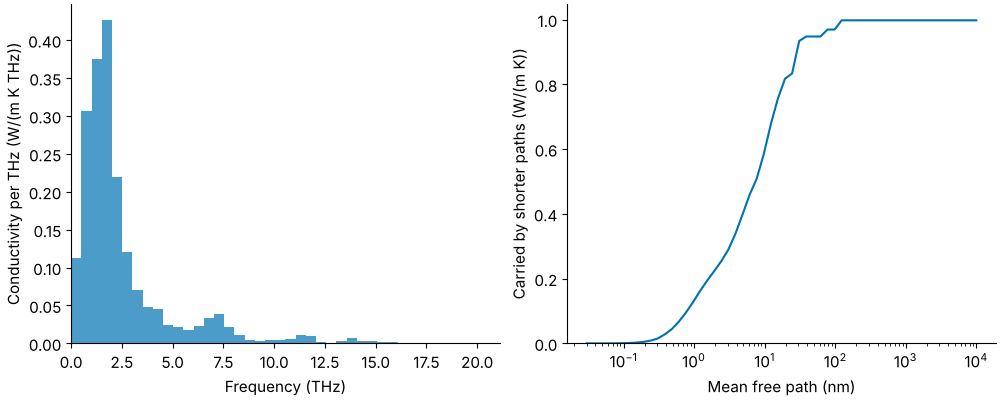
Which phonons of S7 carry the particle part of the conductivity at 300 K, by frequency (left) and accumulated over mean free path (right). Half of it comes from under 1.7 THz, and half from paths shorter than 7.3 nm.

Walls a distance L apart add a rate of about v/L to each mode. This is the mean conductivity with them, taking the terms between branches as unchanged, beside that of an isotopically pure crystal.

| T (K) | Large crystal | L = 10 nm | L = 30 nm | L = 100 nm | L = 1,000 nm | No isotopes |
| --- | --- | --- | --- | --- | --- | --- |
| 100 | 3.66 | 1.24 | 1.92 | 2.68 | 3.48 | 3.70 |
| 300 | 1.68 | 1.27 | 1.45 | 1.58 | 1.67 | 1.69 |
| 600 | 1.31 | 1.18 | 1.25 | 1.29 | 1.31 | 1.32 |

#### Convergence

At 300 K, as means over directions in W/(m K):

| Run | Wave vectors | Range of the constants (Å) | As particles | Between branches | Total |
| --- | --- | --- | --- | --- | --- |
| Main | 108 | 5.55 | 0.998 | 0.686 | 1.683 |
| Coarser mesh | 36 | 5.55 | 0.932 | 0.689 | 1.621 |
| Coarser mesh and shorter range | 36 | 4.55 | 0.914 | 0.692 | 1.606 |

The runs' differences give an error bar on the mean at 300 K. Where the finer mesh gives more, what a mesh misses is taken to go as its spacing.

| Source | Arithmetic | Change (W/(m K)) |
| --- | --- | --- |
| Mesh, carried on to an endless one | (1.683 − 1.621)/(∛(108/36) − 1) | 0.140 |
| Range of the constants | 1.606 − 1.621 | −0.015 |

The root of the sum of their squares is 0.141 W/(m K).

A finite mesh misses the longest sound waves, and relaxation times treat collisions that keep the crystal momentum as if they resisted the flow. Both tend to make the value too low, and leaving out four-phonon scattering and defects makes it too high.

### The polymorph's values

At 300 K the mean is 1.68 ± 0.14 W/(m K). That bar is the mean's alone, and covers the mesh and the range of the third-order constants, but those constants weren't tested against DFT for S7. It doesn't cover the harmonic supercell's size, four-phonon scattering, the shift of frequencies with temperature or defects, which may matter more.

At 300 K S7 conducts 1.98, 2.29 and 0.990 W/(m K) along its conventional axes a, b and c. Half of its particle part comes from mean free paths under 7.3 nm, and grains of 30 nm would bring the mean down to 1.45 W/(m K).

This is the lattice's part alone. If it is a metal, as in the DFT that relaxed it, the electrons carry heat too and scatter the phonons, and both are left out. The potential has no spins, so magnetic order, its heat capacity and its coupling to the lattice are left out. No separate long-range electric term is added to the phonons, so the splitting of longitudinal from transverse optical modes is missing at Γ and rough near it. The values are for a perfect crystal, and assume that the phase survives at each temperature.

Relaxed in the learned potential, S7 has the same structure as S8, with no atom over 0.01 Å from its counterpart. So these values are that one structure's, and can't tell those polymorphs apart.

These are the first run's values, on a mesh. Those of the later run, with no mesh, replace them.

## Inelastic neutron scattering of polymorph S7

The phonons here are calculated in the learned interatomic potential that was used for the structure search.

A neutron that creates a phonon loses that phonon's energy, so the scattering at each momentum transfer Q maps the spectrum. For one mode of angular frequency ω and eigenvector e, the strength is |Σ b·exp(−Q·U·Q/2)·(Q·e)/√m|²·(n + 1)·ħ/(2ω). Σ runs over the primitive cell's N atoms, b is the natural element's coherent scattering length in pymatgen's table, U the atom's mean square displacement, m its mass and n the mode's occupation. The dynamical matrix is taken at Q with the atoms' positions in its phases, so e already holds the phase factor through which the atoms interfere. S(Q, E) is the sum of the strengths in an energy bin, averaged over the directions of Q, and divided by N and by the bin's width. Modes under 0.1 THz are left out.

### Polymorph S7

The phonons are the learned potential's, from a supercell of 3050 atoms. In each of 40 shells of Q, 0.25 1/Å thick, 100 vectors were drawn at random. The table gives S(Q, E) in thousandths of fm² per meV and atom, averaged over ranges of Q in 1/Å. Empty rows are skipped. Below the optical modes the scattering comes from few of the vectors, and is the least sure. Warming fills the low modes, but its thermal factor also weakens every one-phonon line, so the warm spectrum can lie under the cold one at high energies.

| Energy (meV) | 20 K, Q 0 to 2 | 20 K, Q 2 to 4 | 20 K, Q 4 to 6 | 20 K, Q 6 to 8 | 20 K, Q 8 to 10 | 300 K, Q 2 to 10 |
| --- | --- | --- | --- | --- | --- | --- |
| 0.0 to 2.2 | 0.4 | 4.5 | 15.5 | 31.4 | 27.3 | 142.7 |
| 2.2 to 4.3 | 1.5 | 12.5 | 28.8 | 67.7 | 83.2 | 219.0 |
| 4.3 to 6.5 | 2.4 | 23.7 | 57.6 | 120.4 | 145.5 | 270.8 |
| 6.5 to 8.6 | 4.1 | 41.0 | 103.2 | 207.1 | 256.7 | 368.1 |
| 8.6 to 10.8 | 4.1 | 43.6 | 109.1 | 198.2 | 261.6 | 292.8 |
| 10.8 to 13.0 | 3.4 | 41.7 | 107.8 | 193.5 | 262.6 | 239.6 |
| 13.0 to 15.1 | 3.3 | 38.0 | 99.6 | 185.1 | 245.8 | 199.1 |
| 15.1 to 17.3 | 3.1 | 34.6 | 87.1 | 160.0 | 218.1 | 155.5 |
| 17.3 to 19.5 | 2.8 | 27.5 | 72.7 | 129.3 | 176.2 | 113.5 |
| 19.5 to 21.6 | 2.6 | 27.1 | 67.3 | 123.7 | 171.1 | 101.9 |
| 21.6 to 23.8 | 2.9 | 27.3 | 64.8 | 121.7 | 159.3 | 91.8 |
| 23.8 to 25.9 | 3.3 | 29.8 | 67.5 | 132.5 | 178.3 | 95.4 |
| 25.9 to 28.1 | 3.5 | 25.8 | 60.8 | 115.5 | 158.3 | 80.3 |
| 28.1 to 30.3 | 3.2 | 18.6 | 43.8 | 81.4 | 116.8 | 54.9 |
| 30.3 to 32.4 | 2.6 | 13.9 | 34.3 | 64.9 | 92.3 | 42.2 |
| 32.4 to 34.6 | 1.8 | 10.6 | 27.2 | 49.6 | 71.8 | 33.2 |
| 34.6 to 36.7 | 2.0 | 11.3 | 28.6 | 51.9 | 74.0 | 33.6 |
| 36.7 to 38.9 | 0.6 | 4.4 | 11.5 | 21.4 | 33.1 | 14.8 |
| 38.9 to 41.1 | 0.7 | 5.9 | 14.4 | 28.3 | 40.4 | 18.6 |
| 41.1 to 43.2 | 0.9 | 6.2 | 17.3 | 31.9 | 48.1 | 21.4 |
| 43.2 to 45.4 | 0.9 | 6.1 | 16.6 | 30.1 | 45.5 | 20.1 |
| 45.4 to 47.6 | 1.1 | 6.8 | 17.9 | 33.7 | 48.2 | 22.2 |
| 47.6 to 49.7 | 0.6 | 4.5 | 11.4 | 21.4 | 33.2 | 14.5 |
| 49.7 to 51.9 | 0.4 | 3.5 | 8.3 | 15.8 | 24.0 | 9.8 |
| 51.9 to 54.0 | 0.3 | 2.0 | 4.8 | 9.0 | 13.3 | 5.2 |
| 54.0 to 56.2 | 0.8 | 6.6 | 17.8 | 29.1 | 46.6 | 19.1 |
| 56.2 to 58.4 | 1.0 | 7.2 | 20.3 | 30.8 | 53.5 | 20.9 |
| 58.4 to 60.5 | 1.2 | 7.4 | 21.2 | 32.6 | 53.3 | 20.9 |
| 60.5 to 62.7 | 1.4 | 8.0 | 21.7 | 33.8 | 58.6 | 22.2 |
| 62.7 to 64.8 | 1.9 | 9.1 | 24.1 | 39.5 | 64.8 | 24.8 |
| 64.8 to 67.0 | 1.7 | 7.4 | 20.0 | 31.1 | 55.4 | 19.4 |
| 71.3 to 73.5 | 0.1 | 0.4 | 1.1 | 1.5 | 3.6 | 1.1 |
| 73.5 to 75.7 | 0.7 | 2.5 | 6.6 | 10.4 | 18.5 | 6.4 |
| 75.7 to 77.8 | 1.0 | 3.0 | 8.7 | 13.8 | 22.8 | 8.1 |
| 77.8 to 80.0 | 1.2 | 4.2 | 11.6 | 20.1 | 32.8 | 12.3 |
| 80.0 to 82.1 | 0.4 | 2.1 | 5.5 | 9.8 | 15.5 | 6.1 |
| 82.1 to 84.3 | 0.2 | 0.7 | 1.8 | 3.6 | 6.3 | 2.3 |

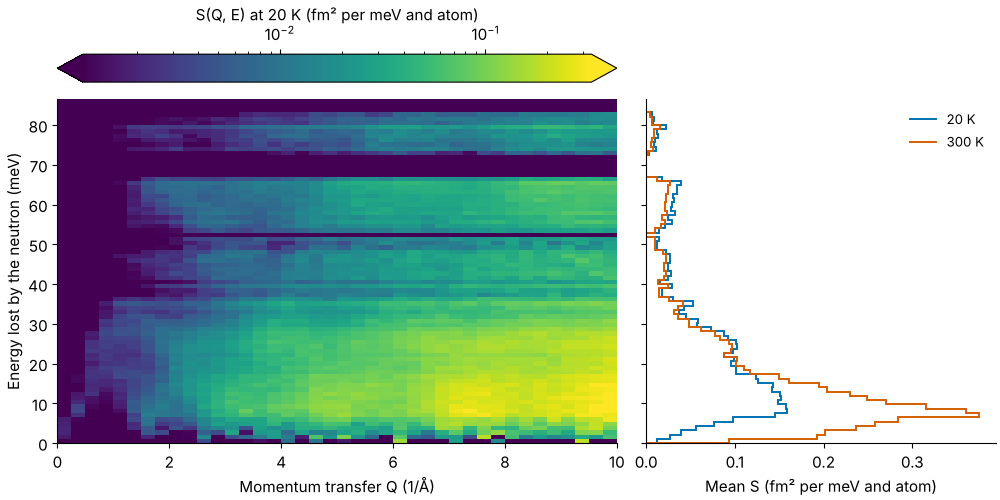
The coherent one-phonon scattering by a powder of S7 at 20 K (left, on a logarithmic scale), and its mean over Q from 2 to 10 1/Å at two temperatures (right). The speckle comes from sampling 100 vectors in each shell of Q.

These are the peaks of the mean spectrum at 20 K. A peak is a bin, 1.08 meV wide, that stands over three combined standard errors above the dip between it and any higher one. The search starts after the first bin that lies wholly above 0.1 THz, and at most the ten highest are listed.

| Energy (meV) | THz | S (fm² per meV and atom) | Standard error of S over ten batches of directions |
| --- | --- | --- | --- |
| 8.1 | 1.96 | 0.1585 | ±0.0054 |
| 24.3 | 5.88 | 0.1027 | ±0.0016 |
| 35.1 | 8.49 | 0.0522 | ±0.0009 |
| 39.4 | 9.54 | 0.0290 | ±0.0004 |
| 42.7 | 10.32 | 0.0274 | ±0.0004 |
| 55.7 | 13.46 | 0.0286 | ±0.0009 |
| 57.8 | 13.98 | 0.0319 | ±0.0010 |
| 65.4 | 15.81 | 0.0396 | ±0.0007 |
| 77.3 | 18.69 | 0.0137 | ±0.0004 |
| 79.4 | 19.21 | 0.0219 | ±0.0005 |

### Limits

The bars cover the sampling alone. Incoherent scattering, absorption, scattering by several phonons and the modes' widths are left out, as is which Q and E an instrument can reach. No separate long-range electric term is added to the phonons, so the splitting of longitudinal from transverse optical modes is missing at Γ and rough near it. The potential has no spins, and magnetic scattering is left out.

Relaxed in the learned potential, S7 has the same structure as S8, with no atom over 0.01 Å from its counterpart. So these values are that one structure's, and can't tell those polymorphs apart.

## Powder patterns and thermal motion of polymorph S7

DFT here is VASP in r²SCAN+rVV10.

The phonons here are calculated in the learned interatomic potential that was used for the structure search.

A powder pattern is how a laboratory would recognise the phase. The lines' places follow from the cell by Bragg's law, λ = 2d sin θ, and their strengths from the structure factor F = Σ f·exp(−2π² g·U·g)·exp(2πi g·r), summed over the atoms. Here g is the reciprocal vector of length 1/d, r an atom's place, U its tensor of mean square displacements, and f its scattering strength. For X-rays f starts at the atomic number and falls with sin θ/λ, and for neutrons it's a fixed length, which doesn't grow with the atomic number. Both come from standard tables for neutral, natural atoms. The wavelength is set to λ = 1.5406 Å (copper Kα₁) throughout.

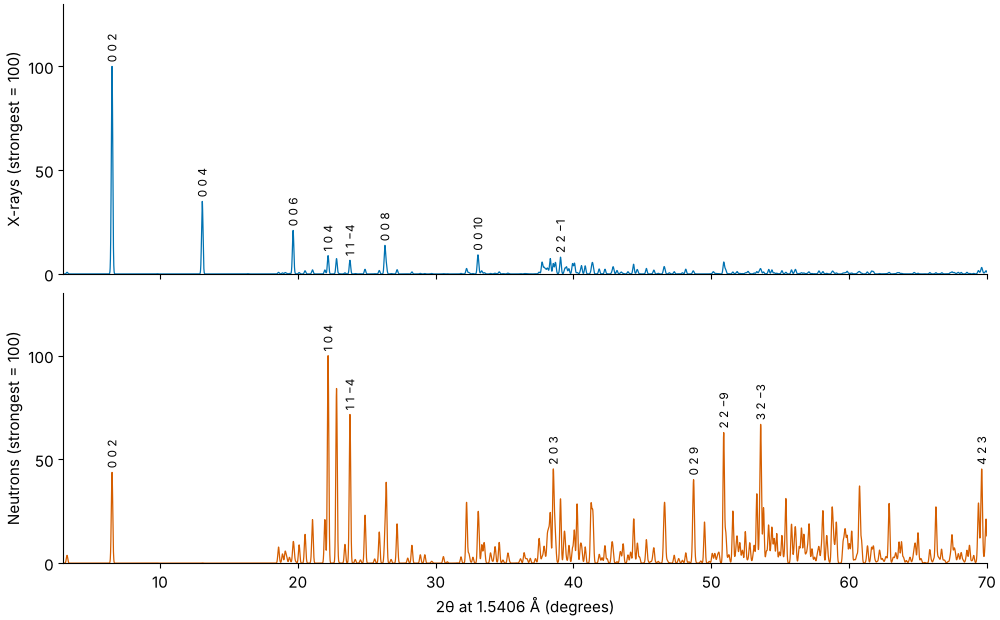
The calculated powder pattern of S7, for X-rays (top) and neutrons (bottom). Lines are given a full width of 0.12°, and some strong peaks are labelled, in the conventional cell of S7, by the reflection that adds the most at their top.

### Polymorph S7

DFT's static cell, in P1, has a = 5.390, b = 5.401 and c = 26.878 Å, with α = 88.3°, β = 86.3° and γ = 61.5°. The thermal strain comes from the learned potential's phonons in twelve strained cells. To first order it is the elastic compliance times Σ E·γ/V, where E is a mode's energy with its zero-point part, γ its Grüneisen tensor and V the volume. At 300 K that gives 0.53%, 0.27% and 0.90% along a, b and c. The cell then has a = 5.419, b = 5.416 and c = 27.120 Å, with α = 88.3°, β = 86.4° and γ = 61.6°, which is 1.9% larger in volume. The fractional coordinates are left as DFT's.

#### Thermal motion

An atom of mass m has U = Σ E·e·e*/(m·ω²), averaged over the mesh's wave vectors and summed over the branches, where E is a mode's energy with its zero-point part and e the atom's part of its eigenvector. These come from the learned potential's harmonic phonons, on a mesh of 12×12×2. A finite mesh misses a little of the longest waves' motion. At 300 K the distinct sites have the following, in Å², with B = 8π²U for the mean.

| Element and Wyckoff letter | x | y | z | Least U | Middle | Greatest | Mean U | B |
| --- | --- | --- | --- | --- | --- | --- | --- | --- |
| O a | 0.6856 | 0.9026 | 0.9597 | 0.0077 | 0.0084 | 0.0104 | 0.0088 | 0.70 |
| O a | 0.8689 | 0.1719 | 0.5592 | 0.0072 | 0.0093 | 0.0105 | 0.0090 | 0.71 |
| O a | 0.5520 | 0.8226 | 0.4655 | 0.0071 | 0.0086 | 0.0112 | 0.0089 | 0.71 |
| O a | 0.0001 | 0.2389 | 0.0539 | 0.0073 | 0.0094 | 0.0100 | 0.0089 | 0.70 |
| F a | 0.6846 | 0.3217 | 0.7758 | 0.0072 | 0.0173 | 0.0220 | 0.0155 | 1.22 |
| F a | 0.0417 | 0.1981 | 0.2788 | 0.0063 | 0.0189 | 0.0288 | 0.0180 | 1.42 |
| F a | 0.5040 | 0.2481 | 0.3112 | 0.0075 | 0.0158 | 0.0220 | 0.0151 | 1.19 |
| F a | 0.7248 | 0.8724 | 0.1204 | 0.0074 | 0.0186 | 0.0217 | 0.0159 | 1.26 |
| F a | 0.3627 | 0.8002 | 0.7219 | 0.0061 | 0.0164 | 0.0214 | 0.0146 | 1.15 |
| F a | 0.6452 | 0.1133 | 0.8659 | 0.0066 | 0.0200 | 0.0227 | 0.0164 | 1.30 |
| F a | 0.2779 | 0.8404 | 0.3540 | 0.0077 | 0.0213 | 0.0301 | 0.0197 | 1.55 |
| F a | 0.7062 | 0.3727 | 0.1433 | 0.0071 | 0.0195 | 0.0223 | 0.0163 | 1.29 |
| F a | 0.4094 | 0.2707 | 0.7014 | 0.0074 | 0.0156 | 0.0202 | 0.0144 | 1.14 |
| F a | 0.2127 | 0.2565 | 0.7959 | 0.0062 | 0.0163 | 0.0214 | 0.0146 | 1.15 |
| F a | 0.9316 | 0.9406 | 0.6515 | 0.0066 | 0.0203 | 0.0224 | 0.0164 | 1.30 |
| F a | 0.1394 | 0.1110 | 0.8926 | 0.0081 | 0.0167 | 0.0224 | 0.0157 | 1.24 |
| F a | 0.8222 | 0.3128 | 0.3813 | 0.0077 | 0.0212 | 0.0334 | 0.0207 | 1.64 |
| F a | 0.2535 | 0.6510 | 0.0797 | 0.0095 | 0.0122 | 0.0228 | 0.0148 | 1.17 |
| F a | 0.8293 | 0.4768 | 0.6640 | 0.0077 | 0.0187 | 0.0298 | 0.0187 | 1.48 |
| F a | 0.9857 | 0.7171 | 0.2867 | 0.0067 | 0.0217 | 0.0278 | 0.0188 | 1.48 |
| F a | 0.1674 | 0.7862 | 0.8164 | 0.0074 | 0.0155 | 0.0201 | 0.0143 | 1.13 |
| F a | 0.0263 | 0.5207 | 0.1964 | 0.0076 | 0.0154 | 0.0203 | 0.0144 | 1.14 |
| F a | 0.5486 | 0.0424 | 0.2181 | 0.0067 | 0.0170 | 0.0237 | 0.0158 | 1.25 |
| F a | 0.1557 | 0.4626 | 0.5831 | 0.0087 | 0.0123 | 0.0248 | 0.0152 | 1.20 |
| F a | 0.4834 | 0.5709 | 0.2351 | 0.0064 | 0.0205 | 0.0240 | 0.0170 | 1.34 |
| F a | 0.8908 | 0.7364 | 0.7420 | 0.0072 | 0.0174 | 0.0218 | 0.0154 | 1.22 |
| F a | 0.4347 | 0.9461 | 0.6253 | 0.0080 | 0.0165 | 0.0224 | 0.0156 | 1.23 |
| F a | 0.4147 | 0.5900 | 0.9329 | 0.0091 | 0.0120 | 0.0242 | 0.0151 | 1.19 |
| F a | 0.2358 | 0.9289 | 0.1603 | 0.0079 | 0.0182 | 0.0276 | 0.0179 | 1.41 |
| F a | 0.7687 | 0.8405 | 0.3782 | 0.0065 | 0.0215 | 0.0347 | 0.0209 | 1.65 |
| F a | 0.2943 | 0.5235 | 0.4358 | 0.0092 | 0.0121 | 0.0271 | 0.0162 | 1.28 |
| F a | 0.7489 | 0.5789 | 0.8541 | 0.0077 | 0.0186 | 0.0304 | 0.0189 | 1.49 |
| Fe a | 0.0444 | 0.1933 | 0.6168 | 0.0070 | 0.0071 | 0.0090 | 0.0077 | 0.61 |
| Fe a | 0.5293 | 0.8628 | 0.9011 | 0.0071 | 0.0074 | 0.0089 | 0.0078 | 0.62 |
| Fe a | 0.9785 | 0.0256 | 0.1101 | 0.0069 | 0.0079 | 0.0089 | 0.0079 | 0.62 |
| Fe a | 0.5391 | 0.6724 | 0.4034 | 0.0066 | 0.0076 | 0.0090 | 0.0077 | 0.61 |
| Fe a | 0.6477 | 0.8710 | 0.6869 | 0.0061 | 0.0072 | 0.0076 | 0.0070 | 0.55 |
| Fe a | 0.2670 | 0.3740 | 0.2535 | 0.0061 | 0.0065 | 0.0074 | 0.0066 | 0.53 |
| Fe a | 0.6304 | 0.7058 | 0.1805 | 0.0065 | 0.0066 | 0.0079 | 0.0070 | 0.55 |
| Fe a | 0.9274 | 0.1855 | 0.8309 | 0.0061 | 0.0072 | 0.0077 | 0.0070 | 0.55 |
| Fe a | 0.2875 | 0.5284 | 0.7589 | 0.0059 | 0.0068 | 0.0074 | 0.0067 | 0.53 |
| Fe a | 0.8931 | 0.0311 | 0.3290 | 0.0061 | 0.0069 | 0.0076 | 0.0069 | 0.54 |
| Pd a | 0.8424 | 0.0888 | 0.0033 | 0.0055 | 0.0063 | 0.0103 | 0.0073 | 0.58 |
| Pd a | 0.2089 | 0.9977 | 0.5114 | 0.0053 | 0.0071 | 0.0096 | 0.0073 | 0.58 |
| Pd a | 0.3446 | 0.0875 | 0.0074 | 0.0052 | 0.0066 | 0.0100 | 0.0073 | 0.57 |
| Pd a | 0.7119 | 0.9959 | 0.5121 | 0.0051 | 0.0071 | 0.0100 | 0.0074 | 0.58 |
| Pd a | 0.8416 | 0.5853 | 0.0095 | 0.0054 | 0.0062 | 0.0099 | 0.0072 | 0.57 |
| Pd a | 0.2173 | 0.4945 | 0.5095 | 0.0048 | 0.0070 | 0.0096 | 0.0071 | 0.56 |
| Pd a | 0.7113 | 0.4983 | 0.5126 | 0.0054 | 0.0071 | 0.0098 | 0.0074 | 0.58 |
| Pd a | 0.3379 | 0.5995 | 0.0064 | 0.0052 | 0.0063 | 0.0095 | 0.0070 | 0.55 |

| T (K) | Mean U of O | Mean U of F | Mean U of Fe | Mean U of Pd |
| --- | --- | --- | --- | --- |
| 0 | 0.0029 | 0.0046 | 0.0017 | 0.0013 |
| 100 | 0.0043 | 0.0070 | 0.0029 | 0.0027 |
| 200 | 0.0065 | 0.0115 | 0.0050 | 0.0049 |
| 300 | 0.0089 | 0.0165 | 0.0072 | 0.0073 |
| 400 | 0.0115 | 0.0216 | 0.0095 | 0.0096 |
| 600 | 0.0167 | 0.0320 | 0.0141 | 0.0143 |
| 900 | 0.0247 | 0.0477 | 0.0211 | 0.0214 |

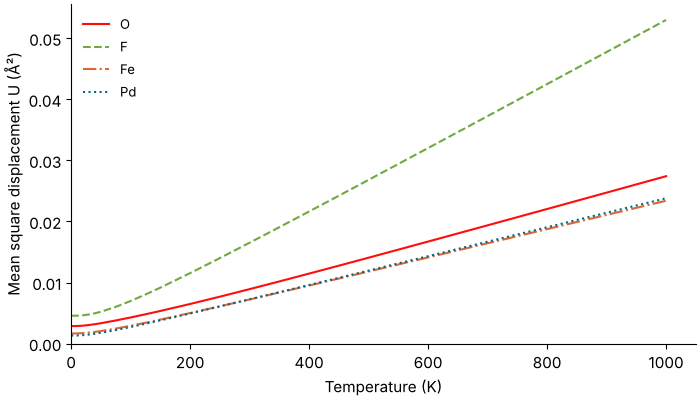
The harmonic mean square displacement along one direction in S7, averaged over directions and over each element's atoms. What remains at 0 K is zero-point motion.

#### The strongest X-ray line, worked through

For 0 0 2, d = 13.5329 Å, so 2θ = 6.53° and sin θ/λ = 0.0369 per Å. Each element's sum is over its atoms in the calculated cell of 50, and holds their phases and thermal factors.

| Element | f (electrons) | Sum, real part | Imaginary part |
| --- | --- | --- | --- |
| O | 7.89 | 3.294 | 0.399 |
| F | 8.90 | −9.726 | −0.833 |
| Fe | 25.61 | −3.445 | −0.272 |
| Pd | 45.57 | 7.935 | 0.905 |

Adding f times each sum gives |F| = 214.9 electrons. The line's strength is |F|² times the number of equivalent reflections, 2, times the Lorentz and polarisation factor (1 + cos²2θ)/(sin²θ·cos θ) = 614.3. Neutrons have the same form without the factor 1 + cos²2θ.

#### Lines

From 2θ = 3.1° to 70°, 362 distinct reflections reach 1% of the strongest for X-rays or for neutrons. These are the 150 strongest. Reflections that overlap are listed apart.

| h k l | d (Å) | 2θ (°) | Equivalents | X-ray F (electrons) | X-ray strength (strongest = 100) | Neutron F (fm) | Neutron strength (strongest = 100) |
| --- | --- | --- | --- | --- | --- | --- | --- |
| 0 0 2 | 13.5329 | 6.53 | 2 | 214.9 | 100.0 | 21.5 | 43.7 |
| 0 0 4 | 6.7664 | 13.07 | 2 | 256.0 | 35.0 | 2.2 | 0.1 |
| 0 1 0 | 4.7657 | 18.60 | 2 | 48.7 | 0.6 | 22.3 | 5.9 |
| 1 1 0 | 4.6456 | 19.09 | 2 | 50.2 | 0.6 | 21.6 | 5.2 |
| 0 0 6 | 4.5110 | 19.66 | 2 | 299.5 | 20.8 | 27.2 | 7.9 |
| 1 0 −2 | 4.4137 | 20.10 | 2 | 55.2 | 0.7 | 29.4 | 8.8 |
| 1 1 −2 | 4.3231 | 20.53 | 2 | 83.6 | 1.5 | 36.8 | 13.2 |
| 0 1 3 | 4.2121 | 21.07 | 2 | 92.5 | 1.7 | 44.3 | 18.2 |
| 1 1 −3 | 4.0426 | 21.97 | 2 | 101.9 | 1.9 | 49.5 | 20.9 |
| 1 0 4 | 4.0007 | 22.20 | 2 | 221.6 | 8.8 | 109.3 | 100.0 |
| 0 1 4 | 3.8944 | 22.82 | 2 | 207.7 | 7.3 | 102.0 | 82.7 |
| 1 0 −4 | 3.7943 | 23.43 | 2 | 58.1 | 0.5 | 34.6 | 9.0 |
| 1 1 −4 | 3.7372 | 23.79 | 2 | 205.6 | 6.6 | 98.8 | 71.6 |
| 0 1 5 | 3.5751 | 24.89 | 2 | 118.9 | 2.0 | 55.1 | 20.4 |
| 1 1 −5 | 3.4352 | 25.92 | 2 | 113.4 | 1.7 | 49.1 | 15.0 |
| 0 0 8 | 3.3832 | 26.32 | 2 | 323.2 | 13.1 | 44.1 | 11.7 |
| 1 0 6 | 3.3703 | 26.42 | 2 | 185.8 | 4.3 | 78.8 | 37.2 |
| 0 1 6 | 3.2744 | 27.21 | 2 | 129.3 | 2.0 | 53.1 | 16.0 |
| 1 1 −6 | 3.1526 | 28.29 | 2 | 96.3 | 1.0 | 40.4 | 8.6 |
| 1 −1 0 | 2.7737 | 32.25 | 2 | 173.1 | 2.4 | 82.7 | 28.2 |
| 0 0 10 | 2.7066 | 33.07 | 2 | 310.5 | 7.4 | 40.4 | 6.4 |
| 1 2 0 | 2.7057 | 33.08 | 2 | 71.5 | 0.4 | 38.7 | 5.9 |
| 2 1 0 | 2.7028 | 33.12 | 2 | 115.7 | 1.0 | 51.9 | 10.5 |
| 1 2 −1 | 2.6841 | 33.36 | 2 | 98.0 | 0.7 | 45.3 | 7.9 |
| 2 1 −1 | 2.6727 | 33.50 | 2 | 54.4 | 0.2 | 41.3 | 6.5 |
| 1 0 9 | 2.6096 | 34.34 | 2 | 56.6 | 0.2 | 40.0 | 5.9 |
| 1 1 9 | 2.5889 | 34.62 | 2 | 119.7 | 1.0 | 52.5 | 9.9 |
| 1 1 −9 | 2.4647 | 36.42 | 2 | 39.7 | 0.1 | 38.6 | 4.9 |
| 1 1 10 | 2.3954 | 37.52 | 2 | 118.1 | 0.8 | 56.3 | 9.9 |
| 0 2 1 | 2.3735 | 37.88 | 2 | 175.1 | 1.8 | 44.3 | 6.0 |
| 2 1 −5 | 2.3592 | 38.11 | 2 | 62.5 | 0.2 | 56.9 | 9.8 |
| 0 1 −10 | 2.3546 | 38.19 | 2 | 109.6 | 0.7 | 41.1 | 5.1 |
| 1 2 6 | 2.3524 | 38.23 | 2 | 60.9 | 0.2 | 50.7 | 7.7 |
| 0 2 2 | 2.3463 | 38.33 | 2 | 293.9 | 4.8 | 82.5 | 20.4 |
| 2 0 3 | 2.3341 | 38.54 | 2 | 298.8 | 4.9 | 120.2 | 42.8 |
| −1 1 6 | 2.3284 | 38.64 | 2 | 86.2 | 0.4 | 69.4 | 14.2 |
| 2 2 1 | 2.3250 | 38.70 | 2 | 293.1 | 4.7 | 43.4 | 5.5 |
| 2 2 −1 | 2.3038 | 39.07 | 2 | 346.8 | 6.4 | 92.2 | 24.6 |
| 1 2 −6 | 2.2894 | 39.32 | 2 | 64.9 | 0.2 | 58.4 | 9.7 |
| 2 2 −2 | 2.2691 | 39.69 | 2 | 78.3 | 0.3 | 43.4 | 5.3 |
| 0 0 12 | 2.2555 | 39.94 | 2 | 306.9 | 4.8 | 40.7 | 4.6 |
| 0 2 −4 | 2.2483 | 40.07 | 2 | 263.5 | 3.5 | 63.6 | 11.2 |
| 1 0 11 | 2.2377 | 40.27 | 2 | 112.0 | 0.6 | 101.9 | 28.4 |
| 1 1 11 | 2.2245 | 40.52 | 2 | 72.2 | 0.3 | 42.3 | 4.8 |
| 2 0 −4 | 2.2069 | 40.86 | 2 | 284.2 | 3.9 | 54.2 | 7.8 |
| 1 2 −7 | 2.1855 | 41.28 | 2 | 92.6 | 0.4 | 73.9 | 14.3 |
| 0 1 11 | 2.1854 | 41.28 | 2 | 87.1 | 0.4 | 62.5 | 10.2 |
| 0 2 −5 | 2.1818 | 41.35 | 2 | 242.7 | 2.8 | 45.2 | 5.3 |
| 0 2 5 | 2.1801 | 41.38 | 2 | 188.1 | 1.7 | 51.9 | 7.0 |
| 2 2 5 | 2.1775 | 41.43 | 2 | 231.8 | 2.5 | 77.4 | 15.6 |
| 2 0 −5 | 2.1351 | 42.30 | 2 | 224.7 | 2.3 | 54.7 | 7.5 |
| 2 2 6 | 2.1119 | 42.78 | 2 | 98.9 | 0.4 | 47.0 | 5.4 |
| 0 2 −6 | 2.1079 | 42.87 | 2 | 202.0 | 1.8 | 47.4 | 5.5 |
| 1 1 12 | 2.0733 | 43.62 | 2 | 78.9 | 0.3 | 58.7 | 8.2 |
| 2 1 −8 | 2.0494 | 44.16 | 2 | 46.4 | 0.1 | 47.7 | 5.3 |
| 2 2 7 | 2.0402 | 44.37 | 2 | 333.3 | 4.5 | 71.8 | 11.9 |
| 0 1 12 | 2.0379 | 44.42 | 2 | 67.1 | 0.2 | 57.7 | 7.7 |
| 0 2 7 | 2.0276 | 44.66 | 2 | 175.5 | 1.2 | 57.9 | 7.6 |
| 2 0 8 | 2.0004 | 45.30 | 2 | 262.5 | 2.7 | 71.1 | 11.2 |
| 2 0 −7 | 1.9779 | 45.84 | 2 | 219.8 | 1.8 | 54.7 | 6.5 |
| 1 0 13 | 1.9482 | 46.58 | 2 | 70.1 | 0.2 | 65.1 | 9.0 |
| 0 2 8 | 1.9472 | 46.61 | 2 | 236.8 | 2.0 | 57.7 | 7.1 |
| 2 2 −7 | 1.9455 | 46.65 | 2 | 117.7 | 0.5 | 86.1 | 15.7 |
| 2 2 9 | 1.8881 | 48.15 | 2 | 262.2 | 2.3 | 49.5 | 4.9 |
| 1 0 −13 | 1.8693 | 48.67 | 2 | 42.3 | 0.1 | 50.9 | 5.1 |
| 2 2 −8 | 1.8686 | 48.69 | 2 | 114.3 | 0.4 | 75.2 | 11.1 |
| 0 2 9 | 1.8667 | 48.74 | 2 | 105.2 | 0.4 | 119.0 | 27.8 |
| 2 0 10 | 1.8394 | 49.52 | 2 | 28.8 | 0.0 | 101.7 | 19.8 |
| 1 1 14 | 1.8200 | 50.08 | 2 | 64.6 | 0.1 | 49.3 | 4.6 |
| 2 2 −9 | 1.7922 | 50.91 | 2 | 420.0 | 5.2 | 169.0 | 52.2 |
| 0 1 −14 | 1.7921 | 50.91 | 2 | 72.5 | 0.2 | 57.7 | 6.1 |
| 0 2 10 | 1.7876 | 51.05 | 2 | 229.1 | 1.5 | 70.8 | 9.1 |
| −1 2 3 | 1.7708 | 51.57 | 2 | 130.7 | 0.5 | 81.0 | 11.7 |
| 2 −1 4 | 1.7706 | 51.58 | 2 | 124.5 | 0.4 | 85.6 | 13.1 |
| 2 0 11 | 1.7609 | 51.88 | 2 | 190.5 | 1.0 | 62.7 | 7.0 |
| 1 3 3 | 1.7548 | 52.08 | 2 | 83.0 | 0.2 | 67.7 | 8.1 |
| −1 2 4 | 1.7425 | 52.47 | 2 | 113.2 | 0.4 | 79.9 | 11.1 |
| −2 1 4 | 1.7327 | 52.79 | 2 | 60.9 | 0.1 | 54.4 | 5.1 |
| 3 1 5 | 1.7230 | 53.11 | 2 | 103.3 | 0.3 | 58.5 | 5.8 |
| 2 3 −3 | 1.7170 | 53.31 | 2 | 201.3 | 1.1 | 137.3 | 31.9 |
| 0 2 11 | 1.7108 | 53.52 | 2 | 190.8 | 1.0 | 81.2 | 11.1 |
| 3 2 −3 | 1.7090 | 53.58 | 2 | 186.0 | 0.9 | 122.9 | 25.4 |
| −1 2 5 | 1.7086 | 53.59 | 2 | 152.3 | 0.6 | 112.1 | 21.1 |
| 2 −1 6 | 1.7081 | 53.61 | 2 | 159.7 | 0.7 | 95.8 | 15.4 |
| 1 2 −12 | 1.7068 | 53.65 | 2 | 78.2 | 0.2 | 57.7 | 5.6 |
| 1 3 5 | 1.7027 | 53.80 | 2 | 180.9 | 0.9 | 112.5 | 21.1 |
| 2 1 13 | 1.7022 | 53.81 | 2 | 67.0 | 0.1 | 58.1 | 5.6 |
| 3 1 6 | 1.6921 | 54.16 | 2 | 112.1 | 0.3 | 74.0 | 9.1 |
| 0 0 16 | 1.6916 | 54.18 | 2 | 265.6 | 1.8 | 64.8 | 6.9 |
| 2 0 12 | 1.6852 | 54.40 | 2 | 277.7 | 2.0 | 98.6 | 15.9 |
| 2 1 −12 | 1.6802 | 54.57 | 2 | 140.9 | 0.5 | 74.8 | 9.1 |
| 1 2 13 | 1.6751 | 54.76 | 2 | 121.0 | 0.4 | 93.4 | 14.1 |
| 2 0 −11 | 1.6646 | 55.13 | 2 | 240.0 | 1.4 | 86.4 | 12.0 |
| 3 1 7 | 1.6566 | 55.42 | 2 | 117.3 | 0.3 | 88.9 | 12.6 |
| 2 3 −5 | 1.6565 | 55.42 | 2 | 124.7 | 0.4 | 91.1 | 13.2 |
| 2 2 −11 | 1.6454 | 55.83 | 2 | 269.3 | 1.7 | 78.0 | 9.6 |
| 3 2 −5 | 1.6454 | 55.83 | 2 | 93.2 | 0.2 | 75.6 | 9.0 |
| 0 2 −12 | 1.6389 | 56.07 | 2 | 207.3 | 1.0 | 72.8 | 8.3 |
| 0 2 12 | 1.6372 | 56.13 | 2 | 254.8 | 1.5 | 84.5 | 11.1 |
| 1 3 7 | 1.6307 | 56.38 | 2 | 93.0 | 0.2 | 67.0 | 6.9 |
| 1 2 −13 | 1.6260 | 56.55 | 2 | 157.2 | 0.6 | 101.6 | 15.9 |
| 2 1 14 | 1.6217 | 56.72 | 2 | 118.0 | 0.3 | 75.2 | 8.7 |
| 3 1 −6 | 1.6212 | 56.74 | 2 | 82.3 | 0.2 | 58.4 | 5.2 |
| 1 −1 14 | 1.6115 | 57.11 | 2 | 172.1 | 0.7 | 104.8 | 16.7 |
| 1 3 −7 | 1.6063 | 57.31 | 2 | 98.2 | 0.2 | 66.3 | 6.6 |
| 3 0 2 | 1.5864 | 58.10 | 2 | 132.7 | 0.4 | 75.0 | 8.3 |
| 0 3 −1 | 1.5859 | 58.12 | 2 | 123.1 | 0.3 | 78.1 | 9.0 |
| 0 3 1 | 1.5858 | 58.12 | 2 | 112.1 | 0.3 | 56.1 | 4.7 |
| 3 1 −7 | 1.5795 | 58.38 | 2 | 95.4 | 0.2 | 75.7 | 8.4 |
| −2 1 8 | 1.5701 | 58.76 | 2 | 167.5 | 0.6 | 112.6 | 18.4 |
| 1 −2 9 | 1.5688 | 58.81 | 2 | 120.8 | 0.3 | 81.4 | 9.6 |
| 1 1 −16 | 1.5627 | 59.07 | 2 | 66.5 | 0.1 | 56.4 | 4.6 |
| 3 2 9 | 1.5624 | 59.08 | 2 | 106.0 | 0.2 | 82.2 | 9.7 |
| −1 1 14 | 1.5618 | 59.10 | 2 | 97.7 | 0.2 | 60.9 | 5.3 |
| 1 2 −14 | 1.5506 | 59.57 | 2 | 96.7 | 0.2 | 69.2 | 6.8 |
| 2 3 9 | 1.5483 | 59.67 | 2 | 108.3 | 0.2 | 65.5 | 6.1 |
| 2 1 15 | 1.5465 | 59.75 | 2 | 135.2 | 0.4 | 83.3 | 9.8 |
| 2 0 14 | 1.5437 | 59.87 | 2 | 248.8 | 1.3 | 94.2 | 12.5 |
| 3 3 3 | 1.5401 | 60.02 | 2 | 108.9 | 0.2 | 78.3 | 8.6 |
| 3 1 −8 | 1.5359 | 60.20 | 2 | 136.6 | 0.4 | 96.9 | 13.1 |
| −2 1 9 | 1.5239 | 60.73 | 2 | 76.2 | 0.1 | 68.4 | 6.5 |
| 1 2 15 | 1.5230 | 60.77 | 2 | 180.1 | 0.6 | 124.1 | 21.3 |
| 1 −2 10 | 1.5226 | 60.78 | 2 | 121.0 | 0.3 | 84.0 | 9.7 |
| 1 3 −9 | 1.5199 | 60.91 | 2 | 131.2 | 0.3 | 71.8 | 7.1 |
| 0 0 18 | 1.5037 | 61.63 | 2 | 250.0 | 1.2 | 70.0 | 6.6 |
| 0 2 14 | 1.5005 | 61.77 | 2 | 226.0 | 1.0 | 71.5 | 6.9 |
| 2 1 16 | 1.4765 | 62.89 | 2 | 82.5 | 0.1 | 73.2 | 7.0 |
| 3 2 11 | 1.4759 | 62.92 | 2 | 151.9 | 0.4 | 106.0 | 14.7 |
| 1 −2 11 | 1.4759 | 62.92 | 2 | 85.3 | 0.1 | 63.2 | 5.2 |
| 2 3 11 | 1.4612 | 63.63 | 2 | 113.9 | 0.2 | 70.6 | 6.4 |
| 1 0 18 | 1.4575 | 63.81 | 2 | 121.9 | 0.3 | 87.7 | 9.9 |
| 0 2 −15 | 1.4392 | 64.72 | 2 | 191.1 | 0.6 | 61.1 | 4.7 |
| 3 0 9 | 1.4372 | 64.82 | 2 | 49.9 | 0.0 | 60.9 | 4.7 |
| 0 1 18 | 1.4335 | 65.01 | 2 | 140.9 | 0.3 | 106.9 | 14.3 |
| 2 0 16 | 1.4170 | 65.86 | 2 | 196.8 | 0.6 | 66.6 | 5.4 |
| 1 1 −18 | 1.4085 | 66.31 | 2 | 189.2 | 0.6 | 146.4 | 26.1 |
| 3 1 −11 | 1.4010 | 66.71 | 2 | 63.3 | 0.1 | 63.4 | 4.8 |
| 2 −2 0 | 1.3869 | 67.48 | 2 | 239.8 | 0.9 | 86.0 | 8.8 |
| 2 −2 2 | 1.3843 | 67.62 | 2 | 203.2 | 0.6 | 67.5 | 5.4 |
| −2 2 2 | 1.3750 | 68.14 | 2 | 217.4 | 0.7 | 64.6 | 4.9 |
| 2 −2 4 | 1.3676 | 68.56 | 2 | 225.9 | 0.8 | 67.5 | 5.3 |
| 0 1 19 | 1.3644 | 68.74 | 2 | 117.0 | 0.2 | 81.5 | 7.7 |
| 2 4 1 | 1.3532 | 69.39 | 2 | 171.0 | 0.4 | 97.9 | 11.0 |
| 4 2 2 | 1.3532 | 69.40 | 2 | 163.2 | 0.4 | 79.5 | 7.2 |
| 2 4 0 | 1.3528 | 69.42 | 2 | 65.7 | 0.1 | 65.2 | 4.9 |
| 2 4 2 | 1.3502 | 69.57 | 2 | 160.1 | 0.4 | 85.0 | 8.2 |
| −2 2 4 | 1.3498 | 69.60 | 2 | 228.8 | 0.8 | 75.0 | 6.4 |
| 2 4 −1 | 1.3491 | 69.64 | 2 | 254.3 | 1.0 | 114.1 | 14.8 |
| 4 2 3 | 1.3490 | 69.64 | 2 | 298.2 | 1.3 | 136.3 | 21.1 |
| 2 4 3 | 1.3439 | 69.94 | 2 | 267.1 | 1.0 | 114.7 | 14.9 |

### Limits

Texture, absorption, anomalous scattering and diffuse scattering are left out. The neutron pattern is the nuclei's alone, with no magnetic lines. No separate long-range electric term is added to the phonons, so the splitting of longitudinal from transverse optical modes is missing at Γ and rough near it. Fluorescence from Fe would raise the background at this wavelength (copper Kα₁).

Relaxed in the learned potential, S7 has the same structure as S8, with no atom over 0.01 Å from its counterpart. So the thermal motion and expansion here are that one structure's, and can't tell those polymorphs apart.

## Local structure and the atoms' vibrations of polymorph S7

The phonons here are calculated in the learned interatomic potential that was used for the structure search.

Total scattering and X-ray absorption fine structure see distances between atoms, blurred by vibration. Neighbours tend to move together, so the blur is less than their separate motions would give. For two atoms joined by the unit vector d, the mean square relative displacement is σ² = d·U₁·d + d·U₂·d − 2⟨(d·u₁)(d·u₂)⟩, where U is an atom's own mean square displacement and the last term is summed over all the phonons with their phases.

### Polymorph S7

The phonons are the learned potential's, from a supercell of 3050 atoms and a mesh of 12×12×2 wave vectors. Distances are those of its static structure, with no thermal expansion.

#### Near contacts

Each row is a set of contacts that symmetry makes equal, in the first shell of its two elements. Two elements are listed if their shortest distance is within 1.25 times the larger of their nearest-neighbour distances. A shell ends at the widest gap in their distances that begins within 1.35 times the shortest. σ² is in Å². The last column is the share of the two atoms' separate motion at 300 K that their moving together removes.

| Pair | Length (Å) | In the primitive cell | σ² at 20 K | σ² at 100 K | σ² at 200 K | σ² at 300 K | σ² at 450 K | σ² at 600 K | Correlation |
| --- | --- | --- | --- | --- | --- | --- | --- | --- | --- |
| Fe–O | 1.894 | 1 | 0.0024 | 0.0025 | 0.0028 | 0.0032 | 0.0040 | 0.0050 | 78% |
| Fe–O | 1.895 | 1 | 0.0024 | 0.0025 | 0.0028 | 0.0032 | 0.0040 | 0.0050 | 79% |
| Fe–O | 1.896 | 1 | 0.0024 | 0.0025 | 0.0028 | 0.0032 | 0.0040 | 0.0050 | 77% |
| Fe–O | 1.899 | 1 | 0.0025 | 0.0025 | 0.0028 | 0.0032 | 0.0041 | 0.0051 | 78% |
| Pd–O | 1.987 | 1 | 0.0023 | 0.0023 | 0.0025 | 0.0029 | 0.0036 | 0.0045 | 83% |
| Pd–O | 1.992 | 1 | 0.0024 | 0.0024 | 0.0026 | 0.0029 | 0.0037 | 0.0046 | 83% |
| Pd–O | 1.994 | 1 | 0.0024 | 0.0024 | 0.0026 | 0.0030 | 0.0038 | 0.0047 | 84% |
| Pd–O | 1.994 | 1 | 0.0024 | 0.0024 | 0.0026 | 0.0030 | 0.0037 | 0.0046 | 83% |
| Pd–O | 2.000 | 1 | 0.0025 | 0.0025 | 0.0027 | 0.0031 | 0.0039 | 0.0048 | 83% |
| Pd–O | 2.004 | 1 | 0.0025 | 0.0025 | 0.0027 | 0.0031 | 0.0040 | 0.0050 | 83% |
| Pd–O | 2.011 | 1 | 0.0025 | 0.0026 | 0.0028 | 0.0033 | 0.0042 | 0.0053 | 79% |
| Pd–O | 2.016 | 1 | 0.0026 | 0.0027 | 0.0029 | 0.0034 | 0.0044 | 0.0055 | 80% |
| Pd–O | 2.019 | 1 | 0.0023 | 0.0024 | 0.0027 | 0.0032 | 0.0041 | 0.0051 | 78% |
| Pd–O | 2.024 | 1 | 0.0024 | 0.0025 | 0.0028 | 0.0033 | 0.0042 | 0.0052 | 77% |
| Pd–O | 2.030 | 1 | 0.0024 | 0.0025 | 0.0029 | 0.0034 | 0.0044 | 0.0056 | 74% |
| Pd–O | 2.035 | 1 | 0.0025 | 0.0026 | 0.0029 | 0.0035 | 0.0046 | 0.0057 | 74% |
| Fe–F | 1.874 | 1 | 0.0023 | 0.0023 | 0.0025 | 0.0029 | 0.0037 | 0.0046 | 82% |
| Fe–F | 1.874 | 1 | 0.0023 | 0.0024 | 0.0026 | 0.0029 | 0.0037 | 0.0046 | 83% |
| Fe–F | 1.876 | 1 | 0.0023 | 0.0023 | 0.0025 | 0.0029 | 0.0037 | 0.0046 | 82% |
| Fe–F | 1.878 | 1 | 0.0023 | 0.0024 | 0.0026 | 0.0030 | 0.0037 | 0.0046 | 84% |
| Fe–F | 1.878 | 1 | 0.0023 | 0.0024 | 0.0026 | 0.0030 | 0.0037 | 0.0046 | 82% |
| Fe–F | 1.886 | 1 | 0.0024 | 0.0024 | 0.0027 | 0.0031 | 0.0039 | 0.0049 | 83% |
| Fe–F | 1.888 | 1 | 0.0024 | 0.0025 | 0.0027 | 0.0031 | 0.0040 | 0.0049 | 83% |
| Fe–F | 1.892 | 1 | 0.0024 | 0.0025 | 0.0027 | 0.0031 | 0.0040 | 0.0050 | 82% |
| Fe–F | 1.900 | 1 | 0.0024 | 0.0025 | 0.0027 | 0.0032 | 0.0041 | 0.0052 | 77% |
| Fe–F | 1.902 | 1 | 0.0024 | 0.0025 | 0.0028 | 0.0033 | 0.0042 | 0.0052 | 77% |
| Fe–F | 1.915 | 1 | 0.0026 | 0.0026 | 0.0029 | 0.0034 | 0.0045 | 0.0056 | 77% |
| Fe–F | 1.916 | 1 | 0.0026 | 0.0026 | 0.0029 | 0.0035 | 0.0045 | 0.0056 | 77% |
| Fe–F | 1.918 | 1 | 0.0025 | 0.0026 | 0.0029 | 0.0035 | 0.0045 | 0.0057 | 73% |
| Fe–F | 1.920 | 1 | 0.0026 | 0.0027 | 0.0030 | 0.0036 | 0.0046 | 0.0058 | 73% |
| Fe–F | 1.921 | 1 | 0.0026 | 0.0026 | 0.0029 | 0.0035 | 0.0046 | 0.0057 | 72% |
| Fe–F | 1.921 | 1 | 0.0026 | 0.0026 | 0.0029 | 0.0035 | 0.0046 | 0.0057 | 72% |
| Fe–F | 1.921 | 1 | 0.0026 | 0.0027 | 0.0030 | 0.0036 | 0.0046 | 0.0058 | 73% |
| Fe–F | 1.923 | 1 | 0.0026 | 0.0027 | 0.0030 | 0.0036 | 0.0047 | 0.0060 | 76% |
| Fe–F | 1.923 | 1 | 0.0026 | 0.0026 | 0.0030 | 0.0035 | 0.0046 | 0.0058 | 73% |
| Fe–F | 1.923 | 1 | 0.0026 | 0.0026 | 0.0030 | 0.0035 | 0.0046 | 0.0058 | 72% |
| Fe–F | 1.924 | 1 | 0.0026 | 0.0027 | 0.0031 | 0.0037 | 0.0048 | 0.0060 | 76% |
| Fe–F | 1.927 | 1 | 0.0026 | 0.0027 | 0.0030 | 0.0036 | 0.0047 | 0.0059 | 72% |
| Fe–F | 1.927 | 1 | 0.0026 | 0.0027 | 0.0031 | 0.0037 | 0.0048 | 0.0060 | 73% |
| Fe–F | 1.928 | 1 | 0.0026 | 0.0027 | 0.0030 | 0.0036 | 0.0047 | 0.0060 | 71% |
| Fe–F | 1.928 | 1 | 0.0026 | 0.0027 | 0.0030 | 0.0036 | 0.0047 | 0.0059 | 73% |
| Fe–F | 1.929 | 1 | 0.0027 | 0.0028 | 0.0031 | 0.0037 | 0.0049 | 0.0062 | 76% |
| Fe–F | 1.929 | 1 | 0.0027 | 0.0028 | 0.0031 | 0.0037 | 0.0049 | 0.0062 | 76% |
| Fe–F | 1.929 | 1 | 0.0026 | 0.0027 | 0.0030 | 0.0036 | 0.0047 | 0.0060 | 72% |
| Fe–F | 1.930 | 1 | 0.0027 | 0.0028 | 0.0031 | 0.0037 | 0.0049 | 0.0062 | 74% |
| Fe–F | 1.931 | 1 | 0.0027 | 0.0027 | 0.0031 | 0.0037 | 0.0049 | 0.0062 | 74% |
| Fe–F | 1.931 | 1 | 0.0027 | 0.0028 | 0.0031 | 0.0038 | 0.0049 | 0.0062 | 76% |
| Fe–F | 1.933 | 1 | 0.0027 | 0.0028 | 0.0031 | 0.0038 | 0.0050 | 0.0063 | 74% |
| Fe–F | 1.933 | 1 | 0.0026 | 0.0027 | 0.0031 | 0.0037 | 0.0049 | 0.0062 | 73% |
| Fe–F | 1.936 | 1 | 0.0028 | 0.0028 | 0.0032 | 0.0039 | 0.0052 | 0.0065 | 75% |
| Fe–F | 1.941 | 1 | 0.0027 | 0.0028 | 0.0032 | 0.0039 | 0.0051 | 0.0065 | 73% |
| Fe–F | 1.942 | 1 | 0.0027 | 0.0028 | 0.0032 | 0.0039 | 0.0051 | 0.0065 | 73% |
| Fe–F | 1.944 | 1 | 0.0028 | 0.0028 | 0.0032 | 0.0039 | 0.0052 | 0.0066 | 74% |
| Fe–F | 1.945 | 1 | 0.0027 | 0.0028 | 0.0033 | 0.0039 | 0.0052 | 0.0066 | 74% |
| Fe–F | 1.945 | 1 | 0.0028 | 0.0028 | 0.0033 | 0.0039 | 0.0052 | 0.0066 | 74% |
| Fe–F | 1.947 | 1 | 0.0027 | 0.0028 | 0.0032 | 0.0039 | 0.0051 | 0.0065 | 75% |
| Fe–F | 1.947 | 1 | 0.0027 | 0.0028 | 0.0032 | 0.0039 | 0.0051 | 0.0065 | 75% |
| Fe–F | 1.948 | 1 | 0.0028 | 0.0029 | 0.0033 | 0.0040 | 0.0053 | 0.0067 | 74% |
| Fe–F | 1.952 | 1 | 0.0028 | 0.0029 | 0.0034 | 0.0041 | 0.0054 | 0.0069 | 72% |
| Fe–F | 1.954 | 1 | 0.0027 | 0.0028 | 0.0033 | 0.0040 | 0.0053 | 0.0067 | 74% |
| Fe–F | 1.957 | 1 | 0.0028 | 0.0029 | 0.0034 | 0.0041 | 0.0055 | 0.0070 | 73% |
| Fe–F | 1.959 | 1 | 0.0028 | 0.0029 | 0.0034 | 0.0041 | 0.0055 | 0.0070 | 74% |
| Fe–F | 1.965 | 1 | 0.0029 | 0.0030 | 0.0035 | 0.0043 | 0.0057 | 0.0073 | 73% |
| Fe–F | 1.966 | 1 | 0.0029 | 0.0030 | 0.0035 | 0.0043 | 0.0057 | 0.0073 | 73% |
| Fe–F | 1.972 | 1 | 0.0032 | 0.0033 | 0.0038 | 0.0047 | 0.0063 | 0.0081 | 72% |
| Fe–F | 1.975 | 1 | 0.0032 | 0.0033 | 0.0038 | 0.0047 | 0.0064 | 0.0082 | 70% |
| Fe–F | 1.979 | 1 | 0.0032 | 0.0033 | 0.0039 | 0.0048 | 0.0064 | 0.0082 | 71% |
| Fe–F | 1.987 | 1 | 0.0033 | 0.0034 | 0.0040 | 0.0051 | 0.0068 | 0.0088 | 71% |
| Pd–F | 1.985 | 1 | 0.0023 | 0.0023 | 0.0026 | 0.0030 | 0.0039 | 0.0049 | 85% |
| Pd–F | 1.988 | 1 | 0.0023 | 0.0023 | 0.0026 | 0.0030 | 0.0039 | 0.0050 | 85% |
| Pd–F | 1.992 | 1 | 0.0024 | 0.0024 | 0.0027 | 0.0032 | 0.0042 | 0.0052 | 83% |
| Pd–F | 2.002 | 1 | 0.0024 | 0.0025 | 0.0028 | 0.0033 | 0.0044 | 0.0055 | 83% |

Where a shell is narrow, a measurement sees its thermal σ² and the static variance of its lengths added together. By kind, and split at any gap of over 0.2 Å, these are:

| Pair | Contacts in the primitive cell | Mean length (Å) | Static variance (Å²) | Thermal σ² at 20 K (Å²) | At 300 K | Range of lengths (Å) | Range of σ² at 300 K |
| --- | --- | --- | --- | --- | --- | --- | --- |
| Fe–O | 4 | 1.896 | 0.0000 | 0.0024 | 0.0032 | 1.894 to 1.899 | 0.0032 to 0.0032 |
| Pd–O | 12 | 2.009 | 0.0002 | 0.0024 | 0.0032 | 1.987 to 2.035 | 0.0029 to 0.0035 |
| Fe–F | 52 | 1.929 | 0.0007 | 0.0027 | 0.0037 | 1.874 to 1.987 | 0.0029 to 0.0051 |
| Pd–F | 4 | 1.992 | 0.0000 | 0.0023 | 0.0031 | 1.985 to 2.002 | 0.0030 to 0.0033 |

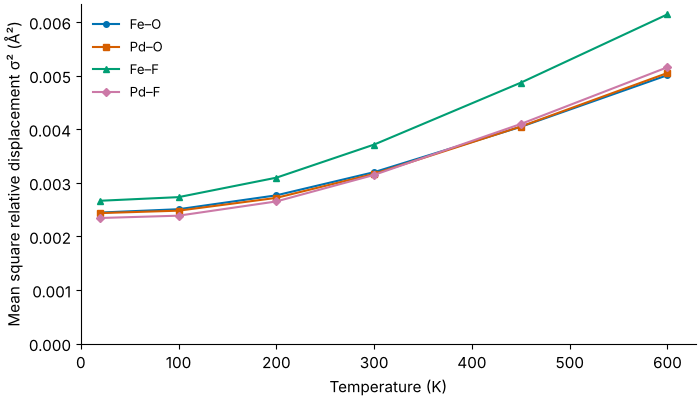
The mean σ² of each kind of near contact in S7. A stiff bond has a small value that rises slowly.

#### Pair distribution

Every pair within 13.5 Å adds a Gaussian of variance σ² at its distance. With ρᵢⱼ(r) the pairs of two elements per Å and per atom, each counted from both of its atoms, ρ the atoms per Å³ and w an element's weight, G(r) = Σ wᵢ·wⱼ·ρᵢⱼ(r)/(⟨w⟩²·r) − 4πr·ρ. Here ρ = 1/14.223. For X-rays w is taken as the atomic number, and for neutrons it is the natural element's scattering length in pymatgen's table. At 300 K, in 1/Å²:

| r (Å) | X-rays | neutrons |
| --- | --- | --- |
| 1.20 | −1.06 | −1.06 |
| 1.30 | −1.15 | −1.15 |
| 1.40 | −1.24 | −1.24 |
| 1.50 | −1.33 | −1.33 |
| 1.60 | −1.41 | −1.41 |
| 1.70 | −1.49 | −1.49 |
| 1.80 | −0.76 | −0.05 |
| 1.90 | 3.51 | 7.26 |
| 2.00 | 3.18 | 4.48 |
| 2.10 | −1.06 | −1.09 |
| 2.20 | −1.93 | −1.93 |
| 2.30 | −2.03 | −2.02 |
| 2.40 | −2.07 | −1.98 |
| 2.50 | −1.77 | −1.41 |
| 2.60 | 1.90 | 0.37 |
| 2.70 | 9.62 | 2.38 |
| 2.80 | 5.10 | 1.19 |
| 2.90 | −0.78 | −0.84 |
| 3.00 | −1.53 | −1.53 |
| 3.10 | −1.30 | −1.54 |
| 3.20 | −1.30 | −1.46 |
| 3.30 | −0.99 | −1.27 |
| 3.40 | −0.89 | −1.26 |
| 3.50 | −0.95 | −1.33 |
| 3.60 | −0.92 | −1.00 |
| 3.70 | 0.19 | 0.74 |
| 3.80 | 1.31 | 2.32 |
| 3.90 | −0.30 | 1.32 |
| 4.00 | −1.10 | 0.62 |
| 4.10 | −1.19 | 0.15 |
| 4.20 | −1.04 | 0.07 |
| 4.30 | −0.63 | 0.54 |
| 4.40 | −0.40 | 0.90 |
| 4.50 | −0.06 | 0.67 |
| 4.60 | 1.70 | 0.24 |
| 4.70 | 3.42 | −0.19 |
| 4.80 | 2.18 | −0.80 |
| 4.90 | −0.47 | −1.29 |
| 5.00 | −1.46 | −1.16 |
| 5.10 | −1.25 | −0.49 |
| 5.20 | −0.26 | 0.50 |
| 5.30 | 2.38 | 1.89 |
| 5.40 | 5.23 | 3.05 |
| 5.50 | 4.06 | 2.76 |
| 5.60 | 1.56 | 2.06 |
| 5.70 | 0.11 | 1.25 |
| 5.80 | −0.60 | −0.02 |
| 5.90 | −1.16 | −0.90 |
| 6.00 | −1.84 | −1.38 |
| 6.10 | −2.36 | −1.55 |
| 6.20 | −2.41 | −1.55 |
| 6.30 | −2.00 | −1.38 |
| 6.40 | −1.63 | −1.13 |
| 6.50 | −1.63 | −1.00 |
| 6.60 | −1.54 | −0.68 |
| 6.70 | −1.03 | −0.12 |
| 6.80 | −0.51 | 0.13 |
| 6.90 | −0.11 | −0.01 |
| 7.00 | 1.02 | −0.05 |
| 7.10 | 3.08 | 0.19 |
| 7.20 | 4.17 | 0.31 |
| 7.30 | 2.95 | 0.04 |
| 7.40 | 0.35 | −0.18 |
| 7.50 | −0.90 | 0.06 |
| 7.60 | −1.08 | 0.09 |
| 7.70 | −1.13 | −0.11 |
| 7.80 | −1.31 | −0.29 |
| 7.90 | −1.49 | −0.45 |
| 8.00 | −0.62 | −0.30 |

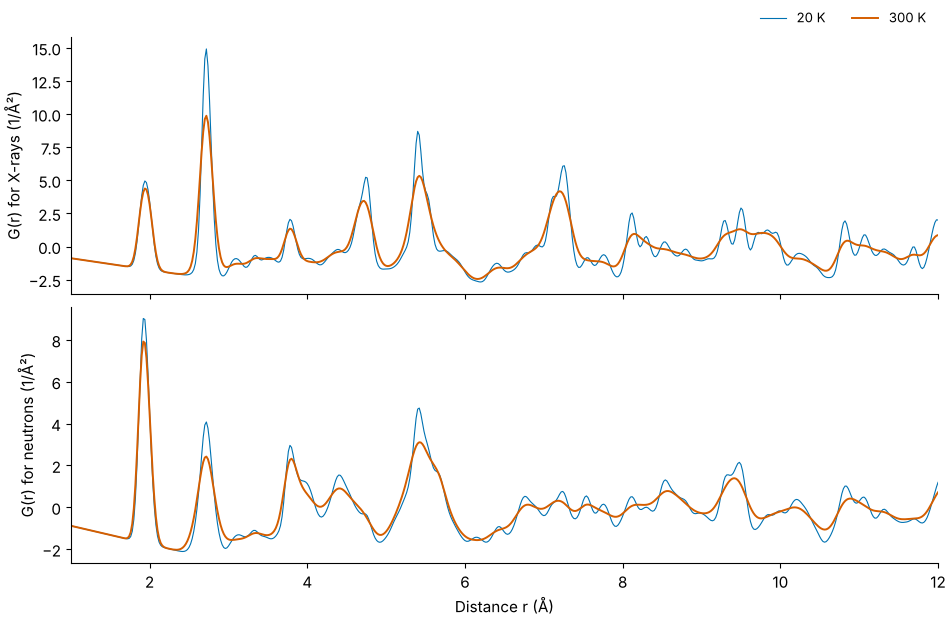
The reduced pair distribution function of S7 at 20 and 300 K, weighted for X-rays and for neutrons. The peaks' widths come from harmonic vibration alone, with no instrument's blur.

#### Kinetic energies and isotopes

An atom's kinetic energy K is half of its share of every mode's energy, and its mean force constant is its mass times its mean square angular frequency. K exceeds the classical 3kT/2 by an amount that, when hot, goes as the force constant over the mass, so among one element's sites the stiffest draws the heavy isotopes most. Modes too soft to count elsewhere are given their classical energy here. For a nominal isotope one unit heavier than the element's mean mass m, whether or not it has one, ln β = (K/kT − 3/2)/(m + 1), to first order in the mass. For the first site below at 300 K that is (56.175/25.852 − 1.5)/(16.00 + 1) = 39.59×10⁻³. Between two phases at equilibrium the difference of their 1000 ln β is the vibrational part of the fractionation, per thousand. In the heaviest elements the nucleus's size matters more.

| Element | Atoms | Nearest neighbour (Å) | K at 20 K (meV) | K at 300 K | K at 600 K | Force constant (N/m) | 1000 ln β at 300 K | At 600 K |
| --- | --- | --- | --- | --- | --- | --- | --- | --- |
| O | 1 | 1.895 | 45.553 | 56.175 | 86.963 | 246 | 39.59 | 10.70 |
| O | 1 | 1.894 | 46.051 | 56.484 | 87.131 | 250 | 40.29 | 10.89 |
| O | 1 | 1.896 | 46.692 | 56.946 | 87.404 | 257 | 41.34 | 11.20 |
| O | 1 | 1.899 | 45.445 | 56.087 | 86.906 | 244 | 39.39 | 10.64 |
| F | 1 | 1.915 | 27.015 | 46.434 | 81.610 | 125 | 14.81 | 3.92 |
| F | 1 | 1.927 | 26.458 | 46.278 | 81.533 | 122 | 14.51 | 3.85 |
| F | 1 | 1.923 | 27.009 | 46.350 | 81.558 | 123 | 14.65 | 3.87 |
| F | 1 | 1.892 | 27.250 | 46.570 | 81.684 | 127 | 15.07 | 3.99 |
| F | 1 | 1.921 | 27.362 | 46.657 | 81.738 | 129 | 15.24 | 4.04 |
| F | 1 | 1.920 | 26.312 | 46.159 | 81.464 | 120 | 14.28 | 3.78 |
| F | 1 | 1.874 | 26.422 | 46.614 | 81.742 | 129 | 15.16 | 4.05 |
| F | 1 | 1.930 | 26.197 | 45.983 | 81.359 | 117 | 13.94 | 3.68 |
| F | 1 | 1.929 | 26.965 | 46.250 | 81.498 | 121 | 14.45 | 3.81 |
| F | 1 | 1.921 | 27.347 | 46.644 | 81.731 | 129 | 15.22 | 4.04 |
| F | 1 | 1.921 | 26.361 | 46.187 | 81.480 | 121 | 14.33 | 3.79 |
| F | 1 | 1.886 | 27.272 | 46.552 | 81.672 | 127 | 15.04 | 3.98 |
| F | 1 | 1.878 | 26.834 | 46.633 | 81.737 | 129 | 15.19 | 4.04 |
| F | 1 | 1.985 | 27.557 | 46.318 | 81.507 | 121 | 14.58 | 3.82 |
| F | 1 | 1.876 | 26.734 | 46.728 | 81.801 | 131 | 15.38 | 4.11 |
| F | 1 | 1.902 | 27.281 | 46.840 | 81.855 | 133 | 15.59 | 4.16 |
| F | 1 | 1.929 | 26.986 | 46.260 | 81.503 | 121 | 14.47 | 3.82 |
| F | 1 | 1.931 | 26.758 | 46.129 | 81.430 | 119 | 14.22 | 3.75 |
| F | 1 | 1.927 | 26.853 | 46.345 | 81.561 | 123 | 14.64 | 3.87 |
| F | 1 | 1.975 | 27.204 | 46.107 | 81.390 | 117 | 14.18 | 3.71 |
| F | 1 | 1.900 | 27.542 | 46.896 | 81.881 | 133 | 15.70 | 4.18 |
| F | 1 | 1.916 | 27.012 | 46.424 | 81.604 | 125 | 14.79 | 3.91 |
| F | 1 | 1.888 | 27.234 | 46.521 | 81.654 | 126 | 14.98 | 3.96 |
| F | 1 | 1.979 | 27.680 | 46.352 | 81.522 | 121 | 14.65 | 3.84 |
| F | 1 | 1.874 | 26.803 | 46.662 | 81.758 | 130 | 15.25 | 4.06 |
| F | 1 | 1.918 | 26.491 | 46.430 | 81.625 | 125 | 14.80 | 3.93 |
| F | 1 | 1.972 | 26.679 | 45.860 | 81.256 | 113 | 13.70 | 3.58 |
| F | 1 | 1.878 | 26.740 | 46.714 | 81.791 | 131 | 15.35 | 4.10 |
| Fe | 1 | 1.876 | 24.453 | 45.045 | 80.843 | 296 | 4.26 | 1.12 |
| Fe | 1 | 1.878 | 24.455 | 45.038 | 80.838 | 296 | 4.26 | 1.12 |
| Fe | 1 | 1.874 | 24.152 | 44.911 | 80.770 | 290 | 4.17 | 1.09 |
| Fe | 1 | 1.874 | 24.770 | 45.173 | 80.912 | 303 | 4.35 | 1.14 |
| Fe | 1 | 1.916 | 25.821 | 45.450 | 81.034 | 313 | 4.54 | 1.18 |
| Fe | 1 | 1.927 | 25.939 | 45.450 | 81.034 | 313 | 4.54 | 1.18 |
| Fe | 1 | 1.900 | 25.764 | 45.420 | 81.018 | 311 | 4.52 | 1.18 |
| Fe | 1 | 1.915 | 25.822 | 45.448 | 81.033 | 313 | 4.54 | 1.18 |
| Fe | 1 | 1.921 | 25.815 | 45.416 | 81.017 | 311 | 4.52 | 1.18 |
| Fe | 1 | 1.902 | 26.091 | 45.544 | 81.085 | 317 | 4.60 | 1.20 |
| Pd | 1 | 2.016 | 15.506 | 41.469 | 78.942 | 236 | 0.97 | 0.25 |
| Pd | 1 | 1.987 | 16.062 | 41.749 | 79.095 | 263 | 1.07 | 0.28 |
| Pd | 1 | 1.994 | 15.883 | 41.660 | 79.046 | 255 | 1.04 | 0.27 |
| Pd | 1 | 2.030 | 15.295 | 41.309 | 78.855 | 221 | 0.91 | 0.23 |
| Pd | 1 | 2.011 | 15.570 | 41.452 | 78.933 | 235 | 0.96 | 0.25 |
| Pd | 1 | 1.992 | 16.193 | 41.731 | 79.079 | 260 | 1.06 | 0.27 |
| Pd | 1 | 1.992 | 16.058 | 41.745 | 79.093 | 263 | 1.07 | 0.28 |
| Pd | 1 | 1.985 | 16.341 | 41.818 | 79.128 | 269 | 1.09 | 0.28 |

### Limits

The motion is harmonic, so the peaks are symmetric. These values have no error bar of their own. The potential has no spins, so magnetic order, its heat capacity and its coupling to the lattice are left out. No separate long-range electric term is added to the phonons, so the splitting of longitudinal from transverse optical modes is missing at Γ and rough near it.

Relaxed in the learned potential, S7 has the same structure as S8, with no atom over 0.01 Å from its counterpart. So these values are that one structure's, and can't tell those polymorphs apart.

## Molecular dynamics of Fe5Pd4O2F14, polymorph S7

Classical molecular dynamics in a learned interatomic potential, by velocity Verlet with stochastic rescaling of the velocities and of the cell, which sample the constant-temperature, constant-pressure ensemble. It asks whether the structure survives heat, where it melts, and how its atoms move. The nuclei are classical, which overstates the heat capacity and the expansion of light or stiffly bound atoms near room temperature, and understates their motion. The potential has no explicit electrons or spins. The runs last tens of picoseconds in small boxes, so surviving them shows that nothing happens quickly, and says nothing of slow decomposition.

### The box

Relaxed again in the learned potential, the cell has 50 atoms, with a = 5.392, b = 5.420 and c = 27.736 Å, α = 86.2°, β = 88.0° and γ = 61.6°. Its volume is 14.220 Å³ per atom, 3.6% more than in r²SCAN+rVV10. This is the smallest cell with its shortest edges, and all directions below refer to it.

| Atom | Element | x | y | z |
| --- | --- | --- | --- | --- |
| 1 | O | 0.0890 | 0.3285 | 0.0377 |
| 2 | O | 0.8415 | 0.1136 | 0.4449 |
| 3 | O | 0.1839 | 0.4315 | 0.5349 |
| 4 | O | 0.7574 | 0.0116 | 0.9475 |
| 5 | F | 0.6724 | 0.3390 | 0.2173 |
| 6 | F | 0.7908 | 0.9568 | 0.7150 |
| 7 | F | 0.7592 | 0.4797 | 0.6924 |
| 8 | F | 0.1185 | 0.2572 | 0.8729 |
| 9 | F | 0.2289 | 0.6057 | 0.2788 |
| 10 | F | 0.9147 | 0.3270 | 0.1305 |
| 11 | F | 0.1393 | 0.7469 | 0.6391 |
| 12 | F | 0.6205 | 0.2643 | 0.8583 |
| 13 | F | 0.7482 | 0.5714 | 0.2936 |
| 14 | F | 0.7180 | 0.8196 | 0.2045 |
| 15 | F | 0.0347 | 0.0967 | 0.3528 |
| 16 | F | 0.9126 | 0.8342 | 0.1127 |
| 17 | F | 0.6744 | 0.2081 | 0.6202 |
| 18 | F | 0.3394 | 0.7601 | 0.9220 |
| 19 | F | 0.5095 | 0.1700 | 0.3430 |
| 20 | F | 0.2816 | 0.9823 | 0.7104 |
| 21 | F | 0.1987 | 0.8530 | 0.1897 |
| 22 | F | 0.4739 | 0.9942 | 0.7965 |
| 23 | F | 0.9633 | 0.4821 | 0.7796 |
| 24 | F | 0.5497 | 0.8343 | 0.4206 |
| 25 | F | 0.4461 | 0.5218 | 0.7704 |
| 26 | F | 0.2739 | 0.0866 | 0.2659 |
| 27 | F | 0.0346 | 0.5915 | 0.3705 |
| 28 | F | 0.4023 | 0.5912 | 0.0638 |
| 29 | F | 0.0802 | 0.7441 | 0.8445 |
| 30 | F | 0.1548 | 0.2481 | 0.6241 |
| 31 | F | 0.4772 | 0.6981 | 0.5624 |
| 32 | F | 0.4381 | 0.2536 | 0.1401 |
| 33 | Fe | 0.8002 | 0.9648 | 0.3877 |
| 34 | Fe | 0.1472 | 0.4615 | 0.0955 |
| 35 | Fe | 0.9691 | 0.0119 | 0.8913 |
| 36 | Fe | 0.3199 | 0.4676 | 0.5948 |
| 37 | Fe | 0.1320 | 0.3501 | 0.3156 |
| 38 | Fe | 0.6259 | 0.7364 | 0.7445 |
| 39 | Fe | 0.2924 | 0.3701 | 0.8191 |
| 40 | Fe | 0.8150 | 0.0752 | 0.1677 |
| 41 | Fe | 0.4734 | 0.7127 | 0.2416 |
| 42 | Fe | 0.9656 | 0.1087 | 0.6689 |
| 43 | Pd | 0.9071 | 0.1704 | 0.9956 |
| 44 | Pd | 0.0124 | 0.7733 | 0.4905 |
| 45 | Pd | 0.9065 | 0.6691 | 0.9922 |
| 46 | Pd | 0.0134 | 0.2717 | 0.4901 |
| 47 | Pd | 0.4095 | 0.1715 | 0.9901 |
| 48 | Pd | 0.5139 | 0.7689 | 0.4915 |
| 49 | Pd | 0.5119 | 0.2723 | 0.4897 |
| 50 | Pd | 0.3938 | 0.6741 | 0.9927 |

It was repeated 3×3×1 times, which gives 450 atoms and a box 14.2 Å wide at its narrowest. The time step was 2 fs, set by the lightest atom.

### Heating until it flows

Three independent runs began at 100 K and were heated at 20 K/ps at zero pressure, with the cell free to change size and shape. The first run's table has every element. Each row is a mean over 2 ps. An element's order is the projection of its 20 strongest Bragg amplitudes on those of the crystal at rest, Re Σ F(hkl) F₀(hkl)* / Σ |F₀(hkl)|². Vibration lowers it gently, and melting takes it to 0. Its move is the mean squared shift, in Å², of its atoms' mean positions since two rows before. The order counts as lost from where its mean over the atoms stays under 0.25, which sliding layers or turning groups can bring about too. The box flows from where every element's move stays over 1.5 Å².

| T (K) | Enthalpy (meV/atom) | V (Å³/atom) | O order | F order | Fe order | Pd order | Mean order | O move | F move | Fe move | Pd move |
| --- | --- | --- | --- | --- | --- | --- | --- | --- | --- | --- | --- |
| 120 | 0.0 | 14.350 | 1.00 | 1.00 | 0.99 | 0.99 | 1.00 | 0.00 | 0.00 | 0.00 | 0.00 |
| 160 | 9.8 | 14.373 | 0.99 | 0.99 | 0.99 | 1.00 | 0.99 | 0.00 | 0.00 | 0.00 | 0.00 |
| 200 | 20.2 | 14.395 | 0.99 | 0.99 | 0.98 | 0.99 | 0.99 | 0.00 | 0.00 | 0.00 | 0.00 |
| 240 | 30.0 | 14.444 | 0.99 | 0.98 | 0.98 | 0.99 | 0.98 | 0.00 | 0.00 | 0.00 | 0.00 |
| 280 | 41.7 | 14.428 | 0.99 | 0.96 | 0.98 | 0.98 | 0.97 | 0.00 | 0.00 | 0.00 | 0.00 |
| 320 | 51.7 | 14.464 | 0.99 | 0.96 | 0.97 | 0.98 | 0.97 | 0.00 | 0.00 | 0.00 | 0.00 |
| 360 | 63.3 | 14.592 | 0.99 | 0.96 | 0.97 | 0.96 | 0.97 | 0.00 | 0.01 | 0.00 | 0.00 |
| 400 | 70.7 | 14.590 | 0.99 | 0.96 | 0.97 | 0.97 | 0.96 | 0.00 | 0.00 | 0.00 | 0.00 |
| 440 | 81.8 | 14.590 | 0.98 | 0.95 | 0.96 | 0.97 | 0.96 | 0.00 | 0.00 | 0.00 | 0.00 |
| 480 | 94.1 | 14.588 | 0.98 | 0.95 | 0.97 | 0.96 | 0.96 | 0.00 | 0.00 | 0.00 | 0.00 |
| 520 | 104.7 | 14.711 | 0.97 | 0.92 | 0.95 | 0.97 | 0.94 | 0.01 | 0.03 | 0.00 | 0.01 |
| 560 | 118.5 | 14.625 | 0.94 | 0.82 | 0.94 | 0.95 | 0.87 | 0.03 | 0.18 | 0.01 | 0.03 |
| 600 | 129.8 | 14.743 | 0.94 | 0.84 | 0.94 | 0.93 | 0.88 | 0.01 | 0.05 | 0.01 | 0.01 |
| 640 | 142.0 | 14.689 | 0.95 | 0.84 | 0.94 | 0.92 | 0.88 | 0.00 | 0.04 | 0.00 | 0.00 |
| 680 | 152.6 | 14.810 | 0.96 | 0.87 | 0.94 | 0.93 | 0.90 | 0.01 | 0.05 | 0.00 | 0.01 |
| 720 | 159.2 | 14.958 | 0.95 | 0.87 | 0.95 | 0.93 | 0.90 | 0.00 | 0.02 | 0.00 | 0.00 |
| 760 | 174.4 | 14.873 | 0.95 | 0.84 | 0.93 | 0.92 | 0.88 | 0.01 | 0.03 | 0.00 | 0.01 |
| 800 | 185.4 | 14.935 | 0.95 | 0.82 | 0.93 | 0.90 | 0.86 | 0.00 | 0.01 | 0.00 | 0.00 |
| 840 | 195.2 | 14.817 | 0.94 | 0.82 | 0.93 | 0.92 | 0.87 | 0.00 | 0.02 | 0.00 | 0.00 |
| 880 | 207.3 | 14.811 | 0.94 | 0.80 | 0.92 | 0.90 | 0.85 | 0.00 | 0.02 | 0.00 | 0.00 |
| 920 | 216.3 | 14.886 | 0.93 | 0.80 | 0.92 | 0.91 | 0.85 | 0.00 | 0.02 | 0.00 | 0.00 |
| 960 | 224.3 | 14.827 | 0.93 | 0.79 | 0.91 | 0.89 | 0.84 | 0.01 | 0.03 | 0.00 | 0.00 |
| 1000 | 240.4 | 14.941 | 0.93 | 0.77 | 0.91 | 0.87 | 0.83 | 0.00 | 0.01 | 0.00 | 0.00 |
| 1040 | 249.0 | 14.916 | 0.93 | 0.76 | 0.90 | 0.88 | 0.82 | 0.00 | 0.02 | 0.00 | 0.00 |
| 1080 | 270.0 | 14.934 | 0.92 | 0.76 | 0.90 | 0.87 | 0.82 | 0.00 | 0.01 | 0.00 | 0.00 |
| 1120 | 264.0 | 14.920 | 0.92 | 0.75 | 0.91 | 0.88 | 0.81 | 0.01 | 0.02 | 0.01 | 0.01 |
| 1160 | 275.2 | 14.961 | 0.92 | 0.77 | 0.90 | 0.88 | 0.83 | 0.00 | 0.01 | 0.00 | 0.00 |
| 1200 | 301.7 | 14.847 | 0.91 | 0.74 | 0.89 | 0.85 | 0.80 | 0.01 | 0.03 | 0.01 | 0.02 |
| 1240 | 308.8 | 14.917 | 0.92 | 0.72 | 0.88 | 0.85 | 0.79 | 0.00 | 0.02 | 0.01 | 0.00 |
| 1280 | 312.5 | 15.093 | 0.92 | 0.75 | 0.89 | 0.85 | 0.81 | 0.01 | 0.02 | 0.01 | 0.02 |
| 1320 | 345.6 | 15.123 | 0.91 | 0.72 | 0.88 | 0.84 | 0.78 | 0.01 | 0.02 | 0.00 | 0.01 |
| 1360 | 344.0 | 15.054 | 0.91 | 0.71 | 0.88 | 0.83 | 0.78 | 0.01 | 0.01 | 0.00 | 0.01 |
| 1400 | 356.3 | 15.041 | 0.90 | 0.66 | 0.85 | 0.80 | 0.74 | 0.01 | 0.02 | 0.01 | 0.05 |
| 1440 | 382.3 | 14.871 | 0.89 | 0.52 | 0.77 | 0.70 | 0.63 | 0.04 | 0.10 | 0.08 | 0.16 |
| 1480 | 408.2 | 14.838 | 0.87 | 0.41 | 0.67 | 0.59 | 0.53 | 0.08 | 0.22 | 0.15 | 0.53 |
| 1520 | 428.7 | 14.920 | 0.84 | 0.31 | 0.60 | 0.53 | 0.44 | 0.08 | 0.34 | 0.17 | 0.79 |
| 1560 | 458.7 | 15.112 | 0.73 | 0.31 | 0.58 | 0.37 | 0.40 | 0.21 | 0.46 | 0.20 | 0.88 |
| 1600 | 496.3 | 14.922 | 0.46 | 0.27 | 0.49 | 0.17 | 0.31 | 1.00 | 1.69 | 0.46 | 2.51 |
| 1640 | 550.7 | 14.991 | 0.30 | 0.13 | 0.33 | 0.13 | 0.19 | 2.47 | 3.09 | 0.94 | 5.11 |
| 1680 | 591.0 | 15.032 | 0.22 | 0.05 | 0.11 | 0.10 | 0.08 | 4.82 | 6.09 | 3.08 | 7.59 |
| 1720 | 617.7 | 15.611 | 0.04 | 0.01 | 0.00 | 0.07 | 0.02 | 8.96 | 13.10 | 8.71 | 10.16 |
| 1760 | 659.2 | 16.442 | 0.08 | 0.01 | -0.02 | 0.04 | 0.02 | 9.45 | 16.25 | 10.00 | 13.16 |
| 1800 | 685.4 | 16.833 | 0.08 | 0.02 | 0.00 | 0.07 | 0.03 | 13.10 | 21.00 | 11.23 | 20.69 |
| 1840 | 687.7 | 16.614 | 0.04 | 0.01 | 0.00 | 0.03 | 0.01 | 14.27 | 22.25 | 13.98 | 19.39 |

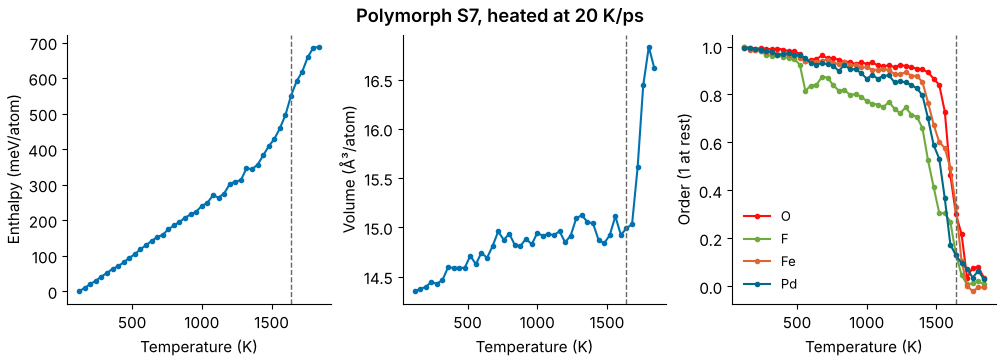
The enthalpy (from the first point), volume and each element's order as polymorph S7 is heated at 20 K/ps in the learned potential. The dashed line, at 1640 K, is where the order's mean over the atoms falls under 0.25 for good.

Heated at 20 K/ps, the crystal lost its order at about 1640 K, and all its atoms flowed from about 1680 K. A perfect crystal with no surface superheats at this rate, so it would melt below where it flowed.

Another run, with the order's mean over the atoms, and the least move among the elements:

| T (K) | Enthalpy (meV/atom) | V (Å³/atom) | Mean order | Move |
| --- | --- | --- | --- | --- |
| 120 | 0.0 | 14.331 | 0.99 | 0.00 |
| 160 | 10.1 | 14.375 | 0.99 | 0.00 |
| 200 | 20.3 | 14.398 | 0.99 | 0.00 |
| 240 | 29.5 | 14.407 | 0.98 | 0.00 |
| 280 | 38.9 | 14.416 | 0.98 | 0.00 |
| 320 | 51.7 | 14.470 | 0.97 | 0.00 |
| 360 | 63.4 | 14.621 | 0.97 | 0.00 |
| 400 | 74.5 | 14.604 | 0.97 | 0.00 |
| 440 | 87.7 | 14.769 | 0.94 | 0.00 |
| 480 | 97.9 | 14.778 | 0.95 | 0.00 |
| 520 | 105.3 | 14.726 | 0.93 | 0.00 |
| 560 | 117.5 | 14.730 | 0.94 | 0.00 |
| 600 | 128.2 | 14.747 | 0.93 | 0.00 |
| 640 | 136.1 | 14.888 | 0.89 | 0.01 |
| 680 | 147.3 | 14.823 | 0.89 | 0.00 |
| 720 | 160.9 | 14.832 | 0.88 | 0.00 |
| 760 | 171.4 | 14.836 | 0.88 | 0.00 |
| 800 | 181.6 | 14.894 | 0.87 | 0.00 |
| 840 | 193.1 | 14.925 | 0.86 | 0.00 |
| 880 | 206.1 | 14.801 | 0.86 | 0.00 |
| 920 | 221.7 | 14.895 | 0.83 | 0.00 |
| 960 | 228.3 | 14.814 | 0.86 | 0.00 |
| 1000 | 234.6 | 14.921 | 0.83 | 0.00 |
| 1040 | 245.4 | 14.929 | 0.84 | 0.00 |
| 1080 | 263.9 | 14.888 | 0.82 | 0.00 |
| 1120 | 275.2 | 14.856 | 0.81 | 0.01 |
| 1160 | 278.7 | 14.926 | 0.79 | 0.01 |
| 1200 | 286.2 | 14.909 | 0.80 | 0.01 |
| 1240 | 306.5 | 15.050 | 0.80 | 0.01 |
| 1280 | 330.1 | 14.969 | 0.78 | 0.01 |
| 1320 | 341.6 | 15.084 | 0.78 | 0.00 |
| 1360 | 351.9 | 15.051 | 0.77 | 0.01 |
| 1400 | 347.4 | 15.083 | 0.77 | 0.00 |
| 1440 | 374.4 | 15.072 | 0.75 | 0.01 |
| 1480 | 390.4 | 15.132 | 0.70 | 0.02 |
| 1520 | 419.7 | 15.152 | 0.69 | 0.02 |
| 1560 | 429.6 | 14.986 | 0.61 | 0.08 |
| 1600 | 467.7 | 14.896 | 0.45 | 0.25 |
| 1640 | 531.2 | 14.756 | 0.23 | 0.90 |
| 1680 | 599.8 | 15.397 | 0.10 | 2.79 |
| 1720 | 630.6 | 16.136 | 0.03 | 7.76 |
| 1760 | 661.7 | 16.622 | 0.02 | 11.25 |
| 1800 | 658.3 | 16.604 | 0.02 | 10.40 |
| 1840 | 660.8 | 16.388 | 0.01 | 10.91 |

Another run, with the order's mean over the atoms, and the least move among the elements:

| T (K) | Enthalpy (meV/atom) | V (Å³/atom) | Mean order | Move |
| --- | --- | --- | --- | --- |
| 120 | 0.0 | 14.303 | 0.99 | 0.00 |
| 160 | 10.3 | 14.291 | 0.98 | 0.00 |
| 200 | 21.3 | 14.316 | 0.98 | 0.00 |
| 240 | 30.6 | 14.367 | 0.97 | 0.00 |
| 280 | 40.2 | 14.402 | 0.98 | 0.00 |
| 320 | 50.4 | 14.498 | 0.97 | 0.00 |
| 360 | 63.9 | 14.442 | 0.96 | 0.00 |
| 400 | 71.8 | 14.518 | 0.96 | 0.00 |
| 440 | 84.5 | 14.447 | 0.95 | 0.00 |
| 480 | 96.1 | 14.575 | 0.95 | 0.00 |
| 520 | 108.2 | 14.623 | 0.91 | 0.01 |
| 560 | 114.6 | 14.659 | 0.92 | 0.00 |
| 600 | 126.0 | 14.811 | 0.91 | 0.00 |
| 640 | 138.9 | 14.775 | 0.92 | 0.00 |
| 680 | 152.0 | 14.843 | 0.84 | 0.00 |
| 720 | 164.3 | 14.797 | 0.86 | 0.00 |
| 760 | 176.2 | 14.882 | 0.88 | 0.01 |
| 800 | 181.5 | 14.907 | 0.88 | 0.01 |
| 840 | 187.7 | 14.916 | 0.86 | 0.00 |
| 880 | 196.0 | 14.849 | 0.87 | 0.00 |
| 920 | 210.7 | 14.805 | 0.84 | 0.00 |
| 960 | 221.6 | 14.892 | 0.84 | 0.00 |
| 1000 | 246.1 | 14.900 | 0.84 | 0.00 |
| 1040 | 252.6 | 14.899 | 0.81 | 0.00 |
| 1080 | 255.9 | 14.804 | 0.80 | 0.00 |
| 1120 | 276.0 | 14.939 | 0.81 | 0.00 |
| 1160 | 290.5 | 14.939 | 0.81 | 0.00 |
| 1200 | 304.1 | 14.973 | 0.80 | 0.00 |
| 1240 | 312.7 | 15.013 | 0.81 | 0.01 |
| 1280 | 312.9 | 14.910 | 0.78 | 0.00 |
| 1320 | 335.1 | 15.050 | 0.77 | 0.00 |
| 1360 | 355.5 | 15.097 | 0.76 | 0.01 |
| 1400 | 359.4 | 15.046 | 0.73 | 0.02 |
| 1440 | 381.5 | 15.147 | 0.73 | 0.01 |
| 1480 | 395.0 | 14.993 | 0.63 | 0.06 |
| 1520 | 432.0 | 15.061 | 0.60 | 0.07 |
| 1560 | 469.1 | 15.081 | 0.54 | 0.11 |
| 1600 | 478.0 | 14.926 | 0.44 | 0.26 |
| 1640 | 524.7 | 14.914 | 0.29 | 1.23 |
| 1680 | 581.2 | 15.198 | 0.08 | 3.35 |
| 1720 | 627.6 | 15.932 | 0.03 | 5.70 |
| 1760 | 658.9 | 16.068 | 0.03 | 11.01 |
| 1800 | 675.0 | 16.563 | 0.01 | 11.71 |
| 1840 | 698.9 | 17.076 | 0.01 | 10.08 |

Read in the same way, the runs give:

| Run | Order lost (K) | Flows (K) |
| --- | --- | --- |
| 1 | 1640 | 1680 |
| 2 | 1640 | 1680 |
| 3 | 1680 | 1680 |

Over 3 independent heating runs the order was lost at 1653 ± 20 K. That error is the runs' scatter, and leaves out the potential's own. It is the standard error of the mean, or half the step between rows if that is larger.

### The crystal beside its own melt

A second copy of the box was melted, and cooled to 1160 K. That melt and the crystal were each followed there for 8 ps at zero pressure. The enthalpy is from the crystal at rest. Errors are from five blocks, and are doubled, since blocks so short are correlated.

|  | Enthalpy (meV/atom) | V (Å³/atom) |
| --- | --- | --- |
| Crystal | 314.1 ± 3.8 | 14.988 ± 0.103 |
| Melt | 424.7 ± 10.5 | 14.691 ± 0.169 |

So the heat of melting at that temperature is 424.7 − 314.1 = 111 ± 11 meV per atom, and the volume changes by 14.691/14.988 − 1 = -2%. A melt that is thick at that temperature may not have had time to settle, which those errors leave out.

A surface takes away the barrier to melting, so such a melt was stacked on a slab of the crystal 29.0 Å thick, cut across the b axis where that leaves the least dipole. That gave 1350 atoms, 44.5 Å long, with two interfaces of 464 Å². Copies settled for 4 ps at each temperature and then ran for 40 ps at zero pressure. Melting takes up heat and freezing gives it out, so the enthalpy shows which side grows. The table has it in meV per atom, from the mean of each run's first three values.

| Time (ps) | 940 K | 1060 K | 1180 K | 1290 K | 1410 K | 1530 K |
| --- | --- | --- | --- | --- | --- | --- |
| 1 | 5.1 | 4.1 | 1.2 | 1.1 | -10.6 | -14.7 |
| 3 | -2.9 | 2.7 | 3.4 | 2.5 | 2.0 | 2.9 |
| 5 | -2.1 | -6.8 | -4.6 | -3.6 | 8.5 | 11.8 |
| 7 | -8.2 | -4.9 | -2.2 | -6.1 | 11.6 | 26.5 |
| 9 | -6.7 | -7.7 | -3.1 | 2.2 | 17.1 | 34.6 |
| 11 | -9.0 | -11.3 | 0.5 | -3.9 | 11.6 | 30.2 |
| 13 | -9.3 | -11.5 | -2.5 | 1.5 | 31.7 | 24.7 |
| 15 | -8.7 | -11.2 | -0.9 | 0.6 | 19.0 | 19.9 |
| 17 | -12.4 | -15.7 | -1.1 | 5.8 | 19.5 | 19.7 |
| 19 | -5.6 | -14.7 | 0.8 | 7.5 | 25.9 | 27.6 |
| 21 | -11.8 | -12.3 | -11.9 | 13.8 | 29.2 | 22.2 |
| 23 | -11.0 | -13.0 | -12.8 | 18.0 | 27.2 | 12.1 |
| 25 | -13.6 | -12.6 | -8.2 | 21.4 | 20.8 | 10.1 |
| 27 | -17.5 | -14.4 | -4.5 | 30.0 | 29.3 | 8.2 |
| 29 | -14.8 | -17.8 | 0.3 | 28.7 | 25.7 | 12.5 |
| 31 | -13.6 | -13.6 | -2.7 | 27.8 | 23.7 | 18.6 |
| 33 | -12.2 | -12.7 | 8.5 | 37.0 | 30.8 | 18.3 |
| 35 | -12.7 | -17.2 | -2.5 | 38.1 | 40.0 | 16.2 |
| 37 | -14.4 | -13.2 | -6.5 | 38.4 | 38.2 | 17.5 |
| 39 | -20.1 | -9.9 | -3.1 | 39.7 | 29.1 | 16.3 |

The mean of the last three values, over the heat of melting of 111 meV per atom, is the run's rise, which is about the share of the box that melted between those times. It misses what melted sooner, so it can be small in a hot run whose slab has gone. Its error is from the scatter between successive values, taken 1.6 times since they are correlated. The table also gives the share of each element's atoms in the slab that ended within 1.5 Å of where they began, and the share of the melt's atoms within 0.7 Å of the crystal's lattice, carried on beyond its faces, at the start and at the end. A run melts if its rise is over 6% and over twice its error. If instead no element kept 30% of its places, its slab counts as gone, by melting while it settled, provided that a colder run melted. Otherwise it has only left its places, as sliding would do too. It grows if half the melt ends on the lattice, or if the enthalpy fell by 6% and the share on the lattice rose by 10 points, since a cold melt also gives out heat by relaxing.

| T (K) | Rise (%) | O kept (%) | F kept (%) | Fe kept (%) | Pd kept (%) | Melt on the lattice (%) | Verdict |
| --- | --- | --- | --- | --- | --- | --- | --- |
| 940 | -14 ± 3 | 100 | 91 | 97 | 92 | 6 to 7 | steady |
| 1060 | -12 ± 3 | 93 | 88 | 94 | 86 | 7 to 8 | steady |
| 1180 | -4 ± 5 | 69 | 67 | 76 | 50 | 7 to 4 | steady |
| 1290 | 35 ± 4 | 14 | 16 | 27 | 8 | 7 to 4 | melts |
| 1410 | 32 ± 7 | 1 | 1 | 3 | 1 | 6 to 2 | melts |
| 1530 | 15 ± 6 | 1 | 1 | 0 | 3 | 5 to 3 | melts |

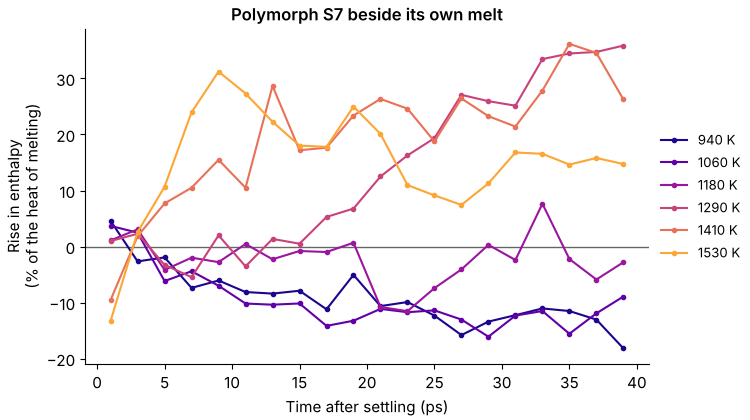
The enthalpy of a box of polymorph S7 and its melt against time, at 6 temperatures, from each run's start and as a share of the heat of melting. A rising line is melting, and a falling one is growth or a relaxing melt. A level line is a slab that neither melts nor grows, or one that has already gone.

Beside its own melt it melted from 1290 K, and at 1180 K did not clearly melt in 40 ps. It was never seen to grow, so the melting point may be well below 1290 K, and below runs in which the slab stood. A complex crystal grows far more slowly than it melts, and a slab this thin can melt a little below the bulk. This is melting to a liquid of the same composition, and a real sample may first split into other compounds, which takes longer than any of these runs.

### Runs at fixed temperatures

Independent runs began from the crystal at rest. Each settled for 10 ps and was measured for 20 ps at zero pressure, and then ran for 20 ps in its mean cell with a weak thermostat, so that the vibrations are undisturbed. The temperatures were chosen from the runs above. The enthalpy is measured from the crystal at rest, and errors are from five blocks.

| T set (K) | T found (K) | Enthalpy (meV/atom) | V (Å³/atom) | a (Å) | b (Å) | c (Å) | α (°) | β (°) | γ (°) |
| --- | --- | --- | --- | --- | --- | --- | --- | --- | --- |
| 300 | 305 | 80.2 ± 0.5 | 14.492 ± 0.015 | 5.403 ± 0.003 | 5.448 ± 0.003 | 27.968 ± 0.012 | 86.42 ± 0.21 | 87.87 ± 0.08 | 61.87 ± 0.11 |
| 525 | 523 | 138.7 ± 0.9 | 14.648 ± 0.033 | 5.419 ± 0.005 | 5.470 ± 0.007 | 28.164 ± 0.043 | 86.45 ± 0.22 | 86.81 ± 0.13 | 61.58 ± 0.06 |
| 750 | 745 | 199.3 ± 0.9 | 14.845 ± 0.030 | 5.415 ± 0.007 | 5.484 ± 0.008 | 28.335 ± 0.045 | 86.52 ± 0.18 | 87.27 ± 0.10 | 62.15 ± 0.06 |
| 950 | 945 | 254.6 ± 1.9 | 14.905 ± 0.012 | 5.414 ± 0.003 | 5.494 ± 0.007 | 28.372 ± 0.051 | 86.58 ± 0.20 | 87.44 ± 0.10 | 62.24 ± 0.10 |
| 1175 | 1174 | 321.1 ± 2.9 | 14.984 ± 0.020 | 5.433 ± 0.005 | 5.511 ± 0.007 | 28.375 ± 0.060 | 86.42 ± 0.14 | 87.44 ± 0.14 | 62.12 ± 0.12 |

A run that is still changing shows a drift. These are successive tenths of each measured stretch, as the enthalpy in meV per atom and V in Å³ per atom.

| Tenth | 300 K | 525 K | 750 K | 950 K | 1175 K |
| --- | --- | --- | --- | --- | --- |
| 1 | 82.9, 14.549 | 139.7, 14.759 | 196.4, 14.933 | 255.0, 14.913 | 320.2, 14.961 |
| 2 | 79.9, 14.401 | 136.4, 14.564 | 201.9, 14.988 | 253.6, 14.859 | 337.7, 15.016 |
| 3 | 80.3, 14.422 | 136.1, 14.533 | 198.9, 14.863 | 253.2, 14.918 | 334.2, 14.971 |
| 4 | 77.9, 14.500 | 138.4, 14.649 | 197.1, 14.793 | 256.9, 14.914 | 320.2, 14.900 |
| 5 | 79.9, 14.535 | 135.4, 14.530 | 194.5, 14.695 | 254.0, 14.938 | 314.3, 15.031 |
| 6 | 81.8, 14.544 | 138.8, 14.594 | 200.4, 14.876 | 256.2, 14.931 | 313.5, 15.054 |
| 7 | 80.7, 14.509 | 140.4, 14.730 | 202.0, 14.867 | 248.1, 14.836 | 318.0, 15.065 |
| 8 | 80.7, 14.521 | 138.0, 14.619 | 202.8, 14.795 | 248.5, 14.903 | 316.3, 14.948 |
| 9 | 78.5, 14.471 | 139.9, 14.801 | 200.0, 14.780 | 258.8, 14.902 | 313.7, 14.910 |
| 10 | 79.5, 14.466 | 143.8, 14.698 | 199.6, 14.855 | 261.4, 14.931 | 323.1, 14.979 |

Straight lines were put through the runs at 300, 525, 750, 950 and 1175 K. They take the two coldest runs, and further ones for as long as the framework stands, no element diffuses and the relaxed frame stays within 3 meV per atom of the coldest's (below). A line's slope is Σ (T − T̄) y / Σ (T − T̄)², where T is the temperature found and Σ (T − T̄)² = 466707 K². With y = ln V, the volume's expansion is 18.193/466707 = 39 ± 5 × 10⁻⁶/K. The same for a, b and c gives 5 ± 2, 13 ± 1 and 17 ± 4 × 10⁻⁶/K. With y the enthalpy in meV, the heat capacity is 129160/466707 = 0.2767 meV/K per atom, or 3.21 ± 0.03 k. The errors are from the blocks' errors, or from the points' scatter about the line where that is larger. These are means over that range with classical nuclei, and a classical harmonic crystal has exactly 3 k.

### Whether it survives

The last frame of each run was relaxed at 0 K, cell and all. A crystal that only vibrated returns to its starting energy, one that gathered defects ends above it, and an end below it is a lower structure or distortion that this box can hold. The framework counts as standing if the order's mean over the atoms is over 0.2 and some element's is over 0.3.

| T (K) | O order | F order | Fe order | Pd order | Mean order | Relaxed energy (meV/atom) | Relaxed V (Å³/atom) | Atoms off their sites |
| --- | --- | --- | --- | --- | --- | --- | --- | --- |
| 300 | 0.99 | 0.98 | 0.98 | 0.98 | 0.98 | 0.0 | 14.223 | 0 |
| 525 | 0.93 | 0.79 | 0.94 | 0.92 | 0.85 | -0.1 | 14.205 | 108 F |
| 750 | 0.95 | 0.84 | 0.93 | 0.91 | 0.88 | -0.2 | 14.205 | 108 F |
| 950 | 0.94 | 0.79 | 0.92 | 0.90 | 0.85 | -0.2 | 14.209 | 108 F |
| 1175 | 0.92 | 0.72 | 0.89 | 0.86 | 0.79 | -0.2 | 14.207 | 108 F |

The framework stood for 50 ps at 300, 525, 750, 950 and 1175 K. Relaxed at 0 K, the last frame from 300 K returned to the starting structure. That from 525 K ended level with the starting structure, with 108 atoms more than 0.7 Å from any starting site of their element, and 750, 950 and 1175 K gave such a state too. No element's own diffusion was resolved while the framework stood.

### Thermal motion

The atoms' paths were followed over the last 40 ps of each run.

The mean squared displacement of O, in Å²:

| Time (ps) | 300 K | 525 K | 750 K | 950 K | 1175 K |
| --- | --- | --- | --- | --- | --- |
| 0.05 | 0.020 | 0.038 | 0.057 | 0.077 | 0.104 |
| 0.10 | 0.039 | 0.069 | 0.099 | 0.127 | 0.160 |
| 0.15 | 0.043 | 0.078 | 0.115 | 0.150 | 0.194 |
| 0.25 | 0.060 | 0.106 | 0.156 | 0.196 | 0.251 |
| 0.45 | 0.051 | 0.097 | 0.141 | 0.172 | 0.235 |
| 0.75 | 0.048 | 0.090 | 0.128 | 0.153 | 0.196 |
| 1.35 | 0.044 | 0.092 | 0.120 | 0.145 | 0.200 |
| 2.30 | 0.048 | 0.094 | 0.135 | 0.165 | 0.215 |
| 4.00 | 0.050 | 0.096 | 0.129 | 0.155 | 0.203 |
| 6.00 | 0.050 | 0.094 | 0.124 | 0.157 | 0.205 |
| 8.00 | 0.052 | 0.105 | 0.127 | 0.163 | 0.204 |
| 10.00 | 0.042 | 0.105 | 0.129 | 0.152 | 0.201 |
| 12.00 | 0.048 | 0.098 | 0.136 | 0.160 | 0.206 |
| 14.00 | 0.048 | 0.106 | 0.133 | 0.150 | 0.214 |
| 16.00 | 0.053 | 0.100 | 0.139 | 0.156 | 0.218 |

The mean squared displacement of F, in Å²:

| Time (ps) | 300 K | 525 K | 750 K | 950 K | 1175 K |
| --- | --- | --- | --- | --- | --- |
| 0.05 | 0.055 | 0.098 | 0.139 | 0.177 | 0.223 |
| 0.10 | 0.105 | 0.190 | 0.272 | 0.345 | 0.435 |
| 0.15 | 0.115 | 0.212 | 0.312 | 0.395 | 0.506 |
| 0.25 | 0.120 | 0.230 | 0.350 | 0.434 | 0.561 |
| 0.45 | 0.103 | 0.214 | 0.333 | 0.400 | 0.503 |
| 0.75 | 0.104 | 0.224 | 0.328 | 0.382 | 0.489 |
| 1.35 | 0.104 | 0.241 | 0.325 | 0.386 | 0.484 |
| 2.30 | 0.103 | 0.248 | 0.332 | 0.396 | 0.495 |
| 4.00 | 0.103 | 0.251 | 0.330 | 0.391 | 0.485 |
| 6.00 | 0.105 | 0.245 | 0.337 | 0.392 | 0.500 |
| 8.00 | 0.106 | 0.262 | 0.327 | 0.391 | 0.490 |
| 10.00 | 0.098 | 0.283 | 0.332 | 0.373 | 0.484 |
| 12.00 | 0.107 | 0.273 | 0.346 | 0.393 | 0.504 |
| 14.00 | 0.100 | 0.269 | 0.334 | 0.389 | 0.495 |
| 16.00 | 0.104 | 0.274 | 0.348 | 0.389 | 0.487 |

The mean squared displacement of Fe, in Å²:

| Time (ps) | 300 K | 525 K | 750 K | 950 K | 1175 K |
| --- | --- | --- | --- | --- | --- |
| 0.05 | 0.019 | 0.034 | 0.049 | 0.063 | 0.080 |
| 0.10 | 0.033 | 0.057 | 0.083 | 0.109 | 0.141 |
| 0.15 | 0.041 | 0.073 | 0.104 | 0.135 | 0.177 |
| 0.25 | 0.048 | 0.083 | 0.120 | 0.155 | 0.206 |
| 0.45 | 0.037 | 0.066 | 0.100 | 0.126 | 0.176 |
| 0.75 | 0.040 | 0.069 | 0.103 | 0.130 | 0.178 |
| 1.35 | 0.037 | 0.068 | 0.093 | 0.120 | 0.162 |
| 2.30 | 0.037 | 0.069 | 0.103 | 0.130 | 0.176 |
| 4.00 | 0.038 | 0.067 | 0.096 | 0.122 | 0.169 |
| 6.00 | 0.039 | 0.069 | 0.098 | 0.127 | 0.176 |
| 8.00 | 0.039 | 0.072 | 0.097 | 0.126 | 0.173 |
| 10.00 | 0.036 | 0.073 | 0.103 | 0.119 | 0.164 |
| 12.00 | 0.039 | 0.069 | 0.104 | 0.124 | 0.173 |
| 14.00 | 0.036 | 0.072 | 0.101 | 0.128 | 0.173 |
| 16.00 | 0.040 | 0.072 | 0.099 | 0.120 | 0.174 |

The mean squared displacement of Pd, in Å²:

| Time (ps) | 300 K | 525 K | 750 K | 950 K | 1175 K |
| --- | --- | --- | --- | --- | --- |
| 0.05 | 0.014 | 0.025 | 0.036 | 0.046 | 0.057 |
| 0.10 | 0.036 | 0.064 | 0.094 | 0.120 | 0.152 |
| 0.15 | 0.046 | 0.084 | 0.126 | 0.163 | 0.213 |
| 0.25 | 0.048 | 0.090 | 0.137 | 0.180 | 0.252 |
| 0.45 | 0.049 | 0.093 | 0.137 | 0.169 | 0.242 |
| 0.75 | 0.045 | 0.085 | 0.120 | 0.143 | 0.194 |
| 1.35 | 0.038 | 0.084 | 0.109 | 0.136 | 0.201 |
| 2.30 | 0.042 | 0.088 | 0.126 | 0.158 | 0.217 |
| 4.00 | 0.044 | 0.088 | 0.118 | 0.149 | 0.205 |
| 6.00 | 0.043 | 0.083 | 0.114 | 0.148 | 0.209 |
| 8.00 | 0.046 | 0.095 | 0.117 | 0.151 | 0.213 |
| 10.00 | 0.038 | 0.093 | 0.120 | 0.149 | 0.199 |
| 12.00 | 0.041 | 0.090 | 0.132 | 0.157 | 0.218 |
| 14.00 | 0.040 | 0.093 | 0.126 | 0.149 | 0.217 |
| 16.00 | 0.045 | 0.092 | 0.127 | 0.157 | 0.205 |

U is the variance of an atom's position along one direction, for the atoms that kept to one site, with their mean position over each picosecond within 1 Å of it, and B = 8π²U is the thermal factor that diffraction would measure. Their errors are from the scatter among copies of one site, and from how far the run was off its temperature, and are doubled, since the copies don't move independently. The counts and the furthest move compare an atom's mean position in the last picosecond with that in the first, so they leave out vibration and fast turning. D is a sixth of the slope of the mean squared displacement, between a tenth and four tenths of the run. It is resolved if it's over three times its error, from resampling the atoms, and ten atoms went beyond 2 Å, or if it's over twice its error and five went beyond 6 Å. The element then diffuses if two went beyond 6 Å, and otherwise D is an upper limit. Short of that, it changes place if any atom went beyond 2 Å, and strays if over a quarter of its atoms didn't keep to one site. Otherwise it vibrates, off its site if half its atoms ended over 0.5 Å from any.

| T (K) | Element | Atoms | Kept one site | Median from a site (Å) | U (Å²) | B (Å²) | Over 2 Å | Over 6 Å | Furthest (Å) | D (cm²/s) | Verdict |
| --- | --- | --- | --- | --- | --- | --- | --- | --- | --- | --- | --- |
| 300 | O | 36 | 36 | 0.07 | 0.0080 ± 0.0003 | 0.63 ± 0.02 | 0 | 0 | 0.2 | not resolved | vibrates |
| 300 | F | 252 | 252 | 0.09 | 0.0173 ± 0.0006 | 1.37 ± 0.05 | 0 | 0 | 0.2 | not resolved | vibrates |
| 300 | Fe | 90 | 90 | 0.03 | 0.0063 ± 0.0002 | 0.49 ± 0.02 | 0 | 0 | 0.1 | not resolved | vibrates |
| 300 | Pd | 72 | 72 | 0.06 | 0.0071 ± 0.0003 | 0.56 ± 0.02 | 0 | 0 | 0.1 | not resolved | vibrates |
| 525 | O | 36 | 36 | 0.30 | 0.0161 ± 0.0003 | 1.27 ± 0.02 | 0 | 0 | 0.2 | not resolved | vibrates |
| 525 | F | 252 | 246 | 0.32 | 0.0418 ± 0.0004 | 3.30 ± 0.03 | 0 | 0 | 0.7 | not resolved | vibrates |
| 525 | Fe | 90 | 90 | 0.08 | 0.0116 ± 0.0001 | 0.91 ± 0.01 | 0 | 0 | 0.2 | not resolved | vibrates |
| 525 | Pd | 72 | 72 | 0.30 | 0.0147 ± 0.0002 | 1.16 ± 0.02 | 0 | 0 | 0.2 | not resolved | vibrates |
| 750 | O | 36 | 36 | 0.26 | 0.0214 ± 0.0004 | 1.69 ± 0.03 | 0 | 0 | 0.1 | not resolved | vibrates |
| 750 | F | 252 | 251 | 0.37 | 0.0550 ± 0.0008 | 4.34 ± 0.06 | 0 | 0 | 0.3 | not resolved | vibrates |
| 750 | Fe | 90 | 90 | 0.10 | 0.0165 ± 0.0002 | 1.30 ± 0.02 | 0 | 0 | 0.2 | not resolved | vibrates |
| 750 | Pd | 72 | 72 | 0.25 | 0.0197 ± 0.0003 | 1.56 ± 0.03 | 0 | 0 | 0.1 | not resolved | vibrates |
| 950 | O | 36 | 36 | 0.31 | 0.0262 ± 0.0006 | 2.07 ± 0.04 | 0 | 0 | 0.2 | not resolved | vibrates |
| 950 | F | 252 | 252 | 0.51 | 0.0651 ± 0.0007 | 5.14 ± 0.06 | 0 | 0 | 0.3 | not resolved | vibrates off its site |
| 950 | Fe | 90 | 90 | 0.11 | 0.0210 ± 0.0003 | 1.66 ± 0.02 | 0 | 0 | 0.1 | not resolved | vibrates |
| 950 | Pd | 72 | 72 | 0.30 | 0.0248 ± 0.0008 | 1.96 ± 0.06 | 0 | 0 | 0.2 | not resolved | vibrates |
| 1175 | O | 36 | 36 | 0.25 | 0.0350 ± 0.0006 | 2.77 ± 0.05 | 0 | 0 | 0.2 | not resolved | vibrates |
| 1175 | F | 252 | 248 | 0.46 | 0.0820 ± 0.0005 | 6.48 ± 0.04 | 0 | 0 | 0.7 | not resolved | vibrates |
| 1175 | Fe | 90 | 90 | 0.15 | 0.0287 ± 0.0003 | 2.27 ± 0.03 | 0 | 0 | 0.4 | not resolved | vibrates |
| 1175 | Pd | 72 | 70 | 0.24 | 0.0347 ± 0.0010 | 2.74 ± 0.08 | 0 | 0 | 0.2 | not resolved | vibrates |

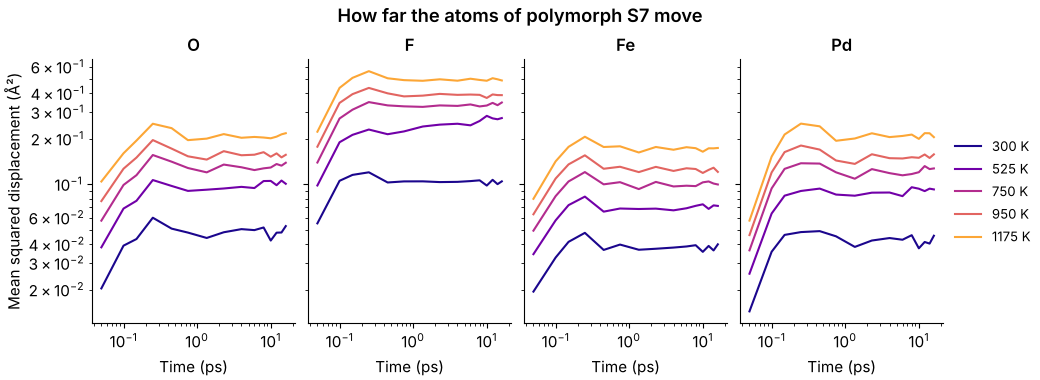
Each element's mean squared displacement against time in polymorph S7, with no defects put in. A level line is bounded motion, such as vibration or a group's turning, and one that keeps rising is hopping, diffusion or the sliding of layers or chains.

### Radial distributions

g(r) is the density of one element's atoms at a distance r from another's, over their mean density. It was gathered in the mean cell in steps of 0.05 Å, and is printed in steps of 0.1 Å from the first that isn't empty.

At 300 K:

| r (Å) | O–O | O–F | O–Fe | O–Pd | F–F | F–Fe | F–Pd | Fe–Fe | Fe–Pd | Pd–Pd |
| --- | --- | --- | --- | --- | --- | --- | --- | --- | --- | --- |
| 1.75 | 0 | 0 | 0.24 | 0 | 0 | 0.19 | 0 | 0 | 0 | 0 |
| 1.85 | 0 | 0 | 8.63 | 0.33 | 0 | 8.74 | 0.04 | 0 | 0 | 0 |
| 1.95 | 0 | 0 | 6.73 | 21.87 | 0 | 15.63 | 1.25 | 0 | 0 | 0 |
| 2.05 | 0 | 0 | 0.43 | 27.82 | 0 | 3.78 | 1.20 | 0 | 0 | 0 |
| 2.15 | 0 | 0 | 0.01 | 3.15 | 0 | 0.28 | 0.08 | 0 | 0 | 0 |
| 2.25 | 0 | 0 | 0 | 0.07 | 0 | 0.01 | 0 | 0 | 0 | 0 |
| 2.35 | 0 | 0 | 0 | 0 | 0.06 | 0 | 0 | 0 | 0 | 0 |
| 2.45 | 0 | 0.09 | 0 | 0 | 0.48 | 0 | 0 | 0 | 0 | 0.03 |
| 2.55 | 0 | 0.51 | 0 | 0 | 2.23 | 0 | 0 | 0 | 0 | 2.44 |
| 2.65 | 0 | 1.47 | 0 | 0 | 4.74 | 0 | 0 | 0 | 0 | 17.06 |
| 2.75 | 0 | 1.77 | 0 | 0 | 5.15 | 0 | 0 | 0 | 0 | 25.30 |
| 2.85 | 0 | 1.16 | 0 | 0 | 3.31 | 0 | 0.07 | 0 | 0.05 | 10.93 |
| 2.95 | 0 | 0.42 | 0 | 0.03 | 1.46 | 0 | 0.26 | 0 | 0.34 | 1.75 |
| 3.05 | 0 | 0.22 | 0 | 0.35 | 0.73 | 0 | 0.62 | 0 | 0.92 | 0.14 |
| 3.15 | 0 | 0.55 | 0 | 1.65 | 0.61 | 0 | 0.82 | 0 | 1.26 | 0 |
| 3.25 | 0 | 1.38 | 0 | 3.18 | 0.56 | 0.01 | 0.74 | 0 | 1.39 | 0 |
| 3.35 | 0 | 1.79 | 0 | 4.43 | 0.48 | 0.02 | 0.69 | 0 | 1.31 | 0 |
| 3.45 | 0 | 1.47 | 0 | 4.63 | 0.43 | 0.07 | 0.81 | 0.05 | 0.96 | 0 |
| 3.55 | 0 | 0.92 | 0 | 3.36 | 0.35 | 0.17 | 0.93 | 0.49 | 1.01 | 0 |
| 3.65 | 0 | 0.62 | 0 | 0.97 | 0.35 | 0.38 | 0.91 | 2.96 | 0.61 | 0 |
| 3.75 | 0.02 | 0.46 | 0 | 0.16 | 0.73 | 0.78 | 0.74 | 8.44 | 0.69 | 0 |
| 3.85 | 1.04 | 0.38 | 0 | 0.02 | 1.55 | 1.43 | 0.58 | 6.47 | 0.97 | 0 |
| 3.95 | 9.45 | 0.27 | 0 | 0.02 | 1.37 | 2.20 | 0.51 | 1.00 | 0.35 | 0 |
| 4.05 | 12.02 | 0.23 | 0.10 | 0.30 | 0.96 | 2.70 | 0.59 | 0.02 | 0.15 | 0 |
| 4.15 | 3.81 | 0.31 | 0.42 | 1.50 | 0.91 | 2.76 | 0.68 | 0 | 0.18 | 0 |
| 4.25 | 0.34 | 0.50 | 0.97 | 4.97 | 1.02 | 2.62 | 0.66 | 0 | 0.31 | 0 |
| 4.35 | 0.02 | 0.80 | 1.02 | 7.54 | 1.12 | 2.50 | 0.65 | 0 | 0.48 | 0.01 |
| 4.45 | 0 | 1.03 | 0.59 | 5.75 | 1.13 | 2.23 | 0.65 | 0 | 0.64 | 0.27 |
| 4.55 | 0 | 1.07 | 0.36 | 2.22 | 1.13 | 1.63 | 0.61 | 0 | 0.89 | 1.90 |
| 4.65 | 0 | 1.06 | 0.66 | 0.37 | 1.13 | 0.96 | 0.62 | 0 | 1.07 | 4.81 |
| 4.75 | 0 | 0.95 | 1.35 | 0.05 | 1.07 | 0.50 | 0.80 | 0.03 | 1.20 | 6.22 |
| 4.85 | 0 | 0.68 | 1.71 | 0 | 1.00 | 0.25 | 0.92 | 0.15 | 1.19 | 4.55 |
| 4.95 | 0.01 | 0.45 | 2.04 | 0 | 0.96 | 0.20 | 0.96 | 0.52 | 0.99 | 1.31 |
| 5.05 | 0.06 | 0.34 | 2.32 | 0 | 0.95 | 0.30 | 0.98 | 1.18 | 0.66 | 0.15 |
| 5.15 | 0.61 | 0.48 | 2.52 | 0 | 1.08 | 0.50 | 0.98 | 1.82 | 0.60 | 0.05 |
| 5.25 | 2.39 | 0.68 | 1.73 | 0 | 1.32 | 0.72 | 1.02 | 2.80 | 0.97 | 0.75 |
| 5.35 | 5.81 | 0.96 | 0.97 | 0.03 | 1.57 | 0.91 | 1.02 | 3.94 | 1.31 | 3.15 |
| 5.45 | 8.29 | 1.09 | 0.50 | 0.23 | 1.66 | 1.13 | 0.95 | 4.07 | 1.33 | 4.82 |
| 5.55 | 6.54 | 1.13 | 0.35 | 0.82 | 1.53 | 1.47 | 0.83 | 2.85 | 1.03 | 3.50 |
| 5.65 | 3.46 | 1.07 | 0.49 | 1.75 | 1.28 | 2.10 | 0.78 | 1.40 | 0.90 | 1.71 |
| 5.75 | 1.32 | 0.96 | 0.86 | 2.52 | 1.03 | 2.13 | 0.76 | 0.40 | 1.09 | 0.41 |
| 5.85 | 0.32 | 0.91 | 1.04 | 2.92 | 0.85 | 1.46 | 0.84 | 0.06 | 1.25 | 0.05 |
| 5.95 | 0.04 | 0.94 | 0.76 | 2.67 | 0.75 | 1.07 | 0.94 | 0.06 | 1.07 | 0 |

At 525 K:

| r (Å) | O–O | O–F | O–Fe | O–Pd | F–F | F–Fe | F–Pd | Fe–Fe | Fe–Pd | Pd–Pd |
| --- | --- | --- | --- | --- | --- | --- | --- | --- | --- | --- |
| 1.75 | 0 | 0 | 0.94 | 0.01 | 0 | 0.76 | 0 | 0 | 0 | 0 |
| 1.85 | 0 | 0 | 7.42 | 1.59 | 0 | 9.10 | 0.10 | 0 | 0 | 0 |
| 1.95 | 0 | 0 | 6.43 | 20.65 | 0 | 13.09 | 1.16 | 0 | 0 | 0 |
| 2.05 | 0 | 0 | 1.24 | 24.58 | 0 | 4.82 | 1.07 | 0 | 0 | 0 |
| 2.15 | 0 | 0 | 0.06 | 5.96 | 0 | 0.87 | 0.22 | 0 | 0 | 0 |
| 2.25 | 0 | 0 | 0 | 0.64 | 0.03 | 0.12 | 0.03 | 0 | 0 | 0 |
| 2.35 | 0 | 0.02 | 0 | 0.04 | 0.22 | 0.02 | 0 | 0 | 0 | 0 |
| 2.45 | 0 | 0.18 | 0 | 0.02 | 1.05 | 0 | 0 | 0 | 0 | 0.23 |
| 2.55 | 0 | 0.70 | 0 | 0 | 2.49 | 0 | 0 | 0 | 0 | 4.30 |
| 2.65 | 0 | 1.33 | 0 | 0 | 4.02 | 0 | 0.01 | 0 | 0 | 16.15 |
| 2.75 | 0 | 1.43 | 0 | 0 | 4.26 | 0 | 0.03 | 0 | 0.02 | 20.99 |
| 2.85 | 0 | 1.09 | 0 | 0.03 | 3.19 | 0 | 0.11 | 0 | 0.10 | 11.83 |
| 2.95 | 0 | 0.62 | 0 | 0.11 | 1.89 | 0 | 0.35 | 0 | 0.29 | 3.74 |
| 3.05 | 0 | 0.54 | 0 | 0.54 | 0.96 | 0 | 0.55 | 0 | 0.74 | 0.66 |
| 3.15 | 0 | 0.78 | 0 | 1.68 | 0.61 | 0 | 0.70 | 0 | 1.24 | 0.08 |
| 3.25 | 0 | 1.16 | 0 | 3.14 | 0.47 | 0.01 | 0.74 | 0 | 1.54 | 0 |
| 3.35 | 0 | 1.42 | 0 | 4.17 | 0.43 | 0.02 | 0.74 | 0.02 | 1.28 | 0 |
| 3.45 | 0 | 1.37 | 0 | 4.05 | 0.44 | 0.07 | 0.76 | 0.09 | 1.01 | 0 |
| 3.55 | 0 | 0.95 | 0 | 3.08 | 0.41 | 0.17 | 0.79 | 0.62 | 0.83 | 0 |
| 3.65 | 0 | 0.68 | 0 | 1.48 | 0.49 | 0.36 | 0.84 | 3.01 | 0.73 | 0 |
| 3.75 | 0.18 | 0.45 | 0 | 0.51 | 0.88 | 0.74 | 0.74 | 6.91 | 0.76 | 0 |
| 3.85 | 2.05 | 0.36 | 0 | 0.12 | 1.33 | 1.29 | 0.61 | 6.34 | 0.79 | 0 |
| 3.95 | 8.31 | 0.33 | 0.03 | 0.15 | 1.34 | 1.92 | 0.57 | 2.15 | 0.47 | 0 |
| 4.05 | 9.85 | 0.34 | 0.13 | 0.61 | 1.00 | 2.54 | 0.59 | 0.33 | 0.21 | 0 |
| 4.15 | 4.97 | 0.40 | 0.37 | 1.87 | 0.91 | 2.85 | 0.64 | 0.03 | 0.23 | 0 |
| 4.25 | 1.16 | 0.58 | 0.75 | 4.47 | 0.97 | 2.84 | 0.71 | 0 | 0.32 | 0 |
| 4.35 | 0.30 | 0.76 | 0.93 | 6.34 | 1.08 | 2.65 | 0.74 | 0 | 0.43 | 0.06 |
| 4.45 | 0.02 | 0.88 | 0.67 | 5.42 | 1.15 | 2.25 | 0.68 | 0 | 0.60 | 0.51 |
| 4.55 | 0.02 | 0.93 | 0.53 | 2.81 | 1.20 | 1.60 | 0.66 | 0 | 0.88 | 2.00 |
| 4.65 | 0 | 0.83 | 0.73 | 0.98 | 1.17 | 1.04 | 0.68 | 0.01 | 1.06 | 4.34 |
| 4.75 | 0 | 0.85 | 1.07 | 0.22 | 1.17 | 0.56 | 0.76 | 0.03 | 1.18 | 5.59 |
| 4.85 | 0.01 | 0.73 | 1.64 | 0.02 | 1.09 | 0.32 | 0.88 | 0.17 | 1.11 | 4.26 |
| 4.95 | 0.05 | 0.61 | 2.06 | 0.01 | 1.06 | 0.22 | 0.95 | 0.41 | 0.96 | 1.96 |
| 5.05 | 0.22 | 0.59 | 2.48 | 0 | 1.02 | 0.27 | 0.94 | 0.97 | 0.85 | 0.55 |
| 5.15 | 1.05 | 0.63 | 2.22 | 0 | 1.12 | 0.43 | 0.93 | 1.87 | 0.75 | 0.26 |
| 5.25 | 2.59 | 0.77 | 1.77 | 0.01 | 1.24 | 0.65 | 0.97 | 2.83 | 0.88 | 1.02 |
| 5.35 | 5.36 | 0.91 | 1.15 | 0.08 | 1.36 | 0.84 | 1.00 | 3.66 | 1.05 | 2.79 |
| 5.45 | 6.88 | 1.01 | 0.61 | 0.28 | 1.37 | 1.11 | 0.91 | 3.73 | 1.15 | 4.08 |
| 5.55 | 5.84 | 1.02 | 0.46 | 0.81 | 1.32 | 1.50 | 0.84 | 2.99 | 1.12 | 3.48 |
| 5.65 | 4.20 | 1.03 | 0.51 | 1.65 | 1.19 | 1.92 | 0.80 | 1.69 | 1.06 | 2.05 |
| 5.75 | 1.95 | 0.96 | 0.87 | 2.39 | 1.06 | 2.07 | 0.77 | 0.69 | 1.03 | 0.72 |
| 5.85 | 0.71 | 0.93 | 1.05 | 2.74 | 0.96 | 1.70 | 0.85 | 0.20 | 1.15 | 0.18 |
| 5.95 | 0.17 | 0.93 | 0.91 | 2.50 | 0.90 | 1.21 | 0.94 | 0.08 | 1.05 | 0.03 |

At 750 K:

| r (Å) | O–O | O–F | O–Fe | O–Pd | F–F | F–Fe | F–Pd | Fe–Fe | Fe–Pd | Pd–Pd |
| --- | --- | --- | --- | --- | --- | --- | --- | --- | --- | --- |
| 1.65 | 0 | 0 | 0.01 | 0 | 0 | 0.02 | 0 | 0 | 0 | 0 |
| 1.75 | 0 | 0 | 1.11 | 0.01 | 0 | 1.34 | 0 | 0 | 0 | 0 |
| 1.85 | 0 | 0 | 6.72 | 2.57 | 0 | 8.96 | 0.19 | 0 | 0 | 0 |
| 1.95 | 0 | 0 | 6.42 | 19.85 | 0 | 11.38 | 1.05 | 0 | 0 | 0 |
| 2.05 | 0 | 0 | 1.67 | 22.26 | 0 | 5.44 | 0.96 | 0 | 0 | 0 |
| 2.15 | 0 | 0 | 0.24 | 7.73 | 0.01 | 1.42 | 0.31 | 0 | 0 | 0 |
| 2.25 | 0 | 0.01 | 0.02 | 1.34 | 0.08 | 0.33 | 0.08 | 0 | 0 | 0 |
| 2.35 | 0 | 0.04 | 0.01 | 0.18 | 0.43 | 0.07 | 0.01 | 0 | 0 | 0.02 |
| 2.45 | 0 | 0.26 | 0 | 0.01 | 1.34 | 0.01 | 0 | 0 | 0 | 0.76 |
| 2.55 | 0 | 0.75 | 0 | 0.01 | 2.60 | 0.01 | 0.01 | 0 | 0 | 5.26 |
| 2.65 | 0 | 1.15 | 0 | 0 | 3.60 | 0 | 0.02 | 0 | 0 | 14.65 |
| 2.75 | 0 | 1.36 | 0 | 0.01 | 3.68 | 0 | 0.07 | 0 | 0.02 | 18.19 |
| 2.85 | 0 | 1.05 | 0 | 0.06 | 2.98 | 0 | 0.17 | 0 | 0.06 | 11.92 |
| 2.95 | 0 | 0.80 | 0 | 0.19 | 1.95 | 0 | 0.35 | 0 | 0.30 | 5.41 |
| 3.05 | 0 | 0.71 | 0 | 0.86 | 1.18 | 0 | 0.55 | 0 | 0.68 | 1.64 |
| 3.15 | 0 | 0.82 | 0 | 1.94 | 0.69 | 0.01 | 0.65 | 0 | 1.12 | 0.37 |
| 3.25 | 0 | 1.19 | 0 | 2.97 | 0.51 | 0.01 | 0.71 | 0 | 1.51 | 0.06 |
| 3.35 | 0 | 1.24 | 0 | 3.58 | 0.44 | 0.03 | 0.70 | 0.01 | 1.35 | 0.01 |
| 3.45 | 0 | 1.17 | 0 | 3.58 | 0.44 | 0.07 | 0.77 | 0.12 | 1.07 | 0 |
| 3.55 | 0 | 0.92 | 0 | 2.83 | 0.45 | 0.17 | 0.73 | 0.65 | 0.83 | 0 |
| 3.65 | 0.02 | 0.64 | 0 | 1.80 | 0.57 | 0.35 | 0.73 | 2.75 | 0.79 | 0 |
| 3.75 | 0.22 | 0.43 | 0 | 0.88 | 0.93 | 0.64 | 0.69 | 6.01 | 0.78 | 0 |
| 3.85 | 2.55 | 0.39 | 0.01 | 0.38 | 1.28 | 1.14 | 0.66 | 6.01 | 0.78 | 0 |
| 3.95 | 7.85 | 0.34 | 0.04 | 0.32 | 1.29 | 1.73 | 0.62 | 2.98 | 0.50 | 0 |
| 4.05 | 9.17 | 0.41 | 0.12 | 0.80 | 1.03 | 2.34 | 0.60 | 0.89 | 0.19 | 0 |
| 4.15 | 4.83 | 0.50 | 0.31 | 2.22 | 0.93 | 2.78 | 0.65 | 0.14 | 0.18 | 0.01 |
| 4.25 | 1.89 | 0.62 | 0.58 | 3.99 | 0.96 | 2.95 | 0.69 | 0.02 | 0.29 | 0.03 |
| 4.35 | 0.45 | 0.76 | 0.75 | 5.19 | 1.01 | 2.81 | 0.74 | 0 | 0.45 | 0.17 |
| 4.45 | 0.12 | 0.78 | 0.77 | 4.97 | 1.12 | 2.35 | 0.73 | 0 | 0.67 | 0.78 |
| 4.55 | 0.03 | 0.78 | 0.60 | 3.35 | 1.19 | 1.68 | 0.70 | 0 | 0.80 | 2.15 |
| 4.65 | 0.01 | 0.76 | 0.66 | 1.46 | 1.22 | 1.12 | 0.77 | 0.01 | 1.00 | 3.78 |
| 4.75 | 0.01 | 0.74 | 0.93 | 0.56 | 1.22 | 0.67 | 0.81 | 0.07 | 1.09 | 4.43 |
| 4.85 | 0.01 | 0.69 | 1.50 | 0.15 | 1.19 | 0.40 | 0.90 | 0.21 | 1.09 | 4.01 |
| 4.95 | 0.19 | 0.74 | 2.08 | 0.04 | 1.13 | 0.28 | 0.90 | 0.45 | 1.00 | 2.55 |
| 5.05 | 0.51 | 0.76 | 2.52 | 0.01 | 1.11 | 0.30 | 0.93 | 0.99 | 0.94 | 1.16 |
| 5.15 | 1.47 | 0.81 | 2.41 | 0.01 | 1.11 | 0.44 | 0.88 | 1.63 | 0.87 | 0.72 |
| 5.25 | 2.95 | 0.89 | 1.81 | 0.03 | 1.16 | 0.58 | 0.94 | 2.64 | 0.94 | 1.29 |
| 5.35 | 4.47 | 0.94 | 1.15 | 0.16 | 1.20 | 0.79 | 0.90 | 3.33 | 0.99 | 2.51 |
| 5.45 | 5.24 | 0.95 | 0.65 | 0.48 | 1.20 | 1.05 | 0.88 | 3.40 | 1.08 | 3.38 |
| 5.55 | 5.27 | 0.94 | 0.43 | 0.98 | 1.15 | 1.37 | 0.81 | 2.94 | 1.11 | 3.01 |
| 5.65 | 4.21 | 0.91 | 0.55 | 1.53 | 1.11 | 1.75 | 0.79 | 1.97 | 1.08 | 2.15 |
| 5.75 | 2.60 | 0.93 | 0.86 | 1.93 | 1.04 | 1.96 | 0.83 | 1.07 | 1.06 | 1.24 |
| 5.85 | 1.45 | 0.90 | 1.06 | 2.28 | 1.02 | 1.73 | 0.88 | 0.49 | 1.11 | 0.51 |
| 5.95 | 0.53 | 0.91 | 1.02 | 2.22 | 1.01 | 1.38 | 0.94 | 0.22 | 0.96 | 0.17 |

At 950 K:

| r (Å) | O–O | O–F | O–Fe | O–Pd | F–F | F–Fe | F–Pd | Fe–Fe | Fe–Pd | Pd–Pd |
| --- | --- | --- | --- | --- | --- | --- | --- | --- | --- | --- |
| 1.65 | 0 | 0 | 0.01 | 0 | 0 | 0.04 | 0 | 0 | 0 | 0 |
| 1.75 | 0 | 0 | 1.71 | 0.07 | 0 | 1.80 | 0 | 0 | 0 | 0 |
| 1.85 | 0 | 0 | 6.49 | 3.63 | 0 | 8.54 | 0.22 | 0 | 0 | 0 |
| 1.95 | 0 | 0 | 5.73 | 18.68 | 0 | 10.42 | 0.97 | 0 | 0 | 0 |
| 2.05 | 0 | 0 | 1.80 | 20.22 | 0 | 5.50 | 0.86 | 0 | 0 | 0 |
| 2.15 | 0 | 0.01 | 0.41 | 8.42 | 0.02 | 1.88 | 0.38 | 0 | 0 | 0 |
| 2.25 | 0 | 0.02 | 0.11 | 2.14 | 0.16 | 0.50 | 0.09 | 0 | 0 | 0.01 |
| 2.35 | 0 | 0.08 | 0 | 0.36 | 0.60 | 0.15 | 0.04 | 0 | 0 | 0.09 |
| 2.45 | 0 | 0.31 | 0.01 | 0.18 | 1.46 | 0.06 | 0.01 | 0 | 0 | 1.26 |
| 2.55 | 0 | 0.74 | 0 | 0.06 | 2.54 | 0.01 | 0.02 | 0 | 0 | 6.34 |
| 2.65 | 0 | 1.12 | 0 | 0.04 | 3.30 | 0.01 | 0.05 | 0 | 0.02 | 13.24 |
| 2.75 | 0 | 1.25 | 0 | 0.05 | 3.37 | 0.01 | 0.13 | 0 | 0.03 | 16.29 |
| 2.85 | 0 | 1.11 | 0 | 0.10 | 2.82 | 0 | 0.23 | 0 | 0.11 | 11.75 |
| 2.95 | 0 | 0.88 | 0 | 0.35 | 2.02 | 0 | 0.36 | 0 | 0.32 | 5.92 |
| 3.05 | 0 | 0.87 | 0 | 1.08 | 1.30 | 0.01 | 0.51 | 0 | 0.64 | 2.39 |
| 3.15 | 0 | 0.91 | 0 | 1.81 | 0.84 | 0.01 | 0.62 | 0 | 1.10 | 0.72 |
| 3.25 | 0 | 1.07 | 0 | 2.86 | 0.59 | 0.02 | 0.66 | 0.01 | 1.28 | 0.22 |
| 3.35 | 0 | 1.15 | 0 | 3.34 | 0.49 | 0.05 | 0.71 | 0.03 | 1.28 | 0.04 |
| 3.45 | 0 | 1.04 | 0 | 3.33 | 0.44 | 0.11 | 0.72 | 0.20 | 1.10 | 0.01 |
| 3.55 | 0 | 0.88 | 0 | 2.71 | 0.48 | 0.22 | 0.74 | 0.88 | 0.89 | 0 |
| 3.65 | 0.02 | 0.62 | 0 | 1.84 | 0.63 | 0.40 | 0.73 | 2.85 | 0.81 | 0 |
| 3.75 | 0.41 | 0.46 | 0 | 1.05 | 0.92 | 0.72 | 0.69 | 5.32 | 0.89 | 0 |
| 3.85 | 3.02 | 0.40 | 0.02 | 0.58 | 1.21 | 1.18 | 0.66 | 5.60 | 0.78 | 0 |
| 3.95 | 6.91 | 0.39 | 0.04 | 0.56 | 1.25 | 1.72 | 0.62 | 3.23 | 0.45 | 0 |
| 4.05 | 8.25 | 0.44 | 0.14 | 1.10 | 1.08 | 2.23 | 0.62 | 1.18 | 0.27 | 0 |
| 4.15 | 4.87 | 0.52 | 0.29 | 2.25 | 0.95 | 2.60 | 0.65 | 0.25 | 0.24 | 0.01 |
| 4.25 | 2.30 | 0.60 | 0.55 | 3.57 | 0.98 | 2.81 | 0.69 | 0.05 | 0.31 | 0.07 |
| 4.35 | 0.84 | 0.70 | 0.68 | 4.69 | 1.03 | 2.67 | 0.74 | 0 | 0.44 | 0.30 |
| 4.45 | 0.31 | 0.76 | 0.73 | 4.49 | 1.11 | 2.24 | 0.71 | 0 | 0.65 | 1.00 |
| 4.55 | 0.10 | 0.79 | 0.70 | 3.23 | 1.16 | 1.74 | 0.75 | 0.02 | 0.80 | 2.04 |
| 4.65 | 0.05 | 0.77 | 0.67 | 1.93 | 1.20 | 1.21 | 0.79 | 0.04 | 0.95 | 3.36 |
| 4.75 | 0.04 | 0.75 | 0.96 | 0.83 | 1.19 | 0.76 | 0.83 | 0.08 | 1.08 | 4.18 |
| 4.85 | 0.07 | 0.74 | 1.46 | 0.30 | 1.16 | 0.52 | 0.88 | 0.25 | 1.00 | 3.79 |
| 4.95 | 0.23 | 0.75 | 1.99 | 0.10 | 1.15 | 0.37 | 0.88 | 0.54 | 1.01 | 2.52 |
| 5.05 | 0.87 | 0.79 | 2.27 | 0.03 | 1.11 | 0.37 | 0.91 | 1.02 | 0.91 | 1.61 |
| 5.15 | 1.64 | 0.85 | 2.33 | 0.02 | 1.15 | 0.46 | 0.89 | 1.74 | 0.91 | 1.03 |
| 5.25 | 2.88 | 0.89 | 1.92 | 0.10 | 1.18 | 0.61 | 0.89 | 2.44 | 0.97 | 1.50 |
| 5.35 | 3.97 | 0.93 | 1.23 | 0.25 | 1.18 | 0.78 | 0.88 | 3.10 | 0.97 | 2.30 |
| 5.45 | 4.90 | 0.92 | 0.74 | 0.51 | 1.16 | 1.05 | 0.85 | 3.10 | 1.07 | 2.96 |
| 5.55 | 4.91 | 0.95 | 0.54 | 0.98 | 1.14 | 1.35 | 0.83 | 2.85 | 1.05 | 2.86 |
| 5.65 | 3.98 | 0.91 | 0.61 | 1.43 | 1.11 | 1.66 | 0.81 | 2.01 | 1.06 | 2.17 |
| 5.75 | 2.77 | 0.89 | 0.86 | 1.90 | 1.05 | 1.80 | 0.84 | 1.27 | 1.12 | 1.36 |
| 5.85 | 1.72 | 0.91 | 1.00 | 2.06 | 1.04 | 1.65 | 0.88 | 0.63 | 1.06 | 0.70 |
| 5.95 | 0.84 | 0.89 | 0.96 | 2.05 | 1.02 | 1.35 | 0.93 | 0.32 | 0.98 | 0.26 |

At 1175 K:

| r (Å) | O–O | O–F | O–Fe | O–Pd | F–F | F–Fe | F–Pd | Fe–Fe | Fe–Pd | Pd–Pd |
| --- | --- | --- | --- | --- | --- | --- | --- | --- | --- | --- |
| 1.65 | 0 | 0 | 0.07 | 0.01 | 0 | 0.12 | 0 | 0 | 0 | 0 |
| 1.75 | 0 | 0 | 2.02 | 0.20 | 0 | 2.43 | 0.01 | 0 | 0 | 0 |
| 1.85 | 0 | 0 | 5.85 | 5.03 | 0 | 8.36 | 0.25 | 0 | 0 | 0 |
| 1.95 | 0 | 0 | 5.18 | 17.60 | 0 | 8.96 | 0.83 | 0 | 0 | 0 |
| 2.05 | 0 | 0 | 2.15 | 17.67 | 0.01 | 5.34 | 0.81 | 0 | 0 | 0 |
| 2.15 | 0 | 0.01 | 0.76 | 9.02 | 0.05 | 2.24 | 0.38 | 0 | 0 | 0 |
| 2.25 | 0 | 0.03 | 0.15 | 2.89 | 0.25 | 0.85 | 0.17 | 0 | 0 | 0 |
| 2.35 | 0 | 0.14 | 0.02 | 0.80 | 0.73 | 0.29 | 0.06 | 0 | 0 | 0.19 |
| 2.45 | 0 | 0.40 | 0.02 | 0.26 | 1.58 | 0.12 | 0.04 | 0 | 0 | 2.04 |
| 2.55 | 0 | 0.75 | 0 | 0.13 | 2.44 | 0.06 | 0.05 | 0 | 0 | 6.51 |
| 2.65 | 0 | 1.00 | 0 | 0.07 | 2.97 | 0.03 | 0.09 | 0 | 0.02 | 12.03 |
| 2.75 | 0 | 1.14 | 0 | 0.09 | 3.02 | 0.01 | 0.15 | 0 | 0.07 | 14.32 |
| 2.85 | 0 | 1.03 | 0 | 0.20 | 2.72 | 0.01 | 0.25 | 0 | 0.16 | 11.28 |
| 2.95 | 0 | 0.98 | 0 | 0.58 | 2.09 | 0.01 | 0.37 | 0 | 0.37 | 6.56 |
| 3.05 | 0 | 0.98 | 0 | 1.09 | 1.44 | 0.01 | 0.49 | 0 | 0.63 | 3.19 |
| 3.15 | 0 | 0.92 | 0 | 1.83 | 0.99 | 0.02 | 0.59 | 0 | 0.95 | 1.26 |
| 3.25 | 0 | 1.07 | 0 | 2.82 | 0.70 | 0.04 | 0.65 | 0.01 | 1.30 | 0.47 |
| 3.35 | 0 | 1.07 | 0 | 2.99 | 0.57 | 0.08 | 0.70 | 0.07 | 1.17 | 0.14 |
| 3.45 | 0 | 0.98 | 0 | 3.05 | 0.49 | 0.17 | 0.71 | 0.30 | 1.07 | 0.07 |
| 3.55 | 0.01 | 0.80 | 0 | 2.50 | 0.49 | 0.30 | 0.73 | 1.17 | 0.92 | 0.02 |
| 3.65 | 0.11 | 0.66 | 0 | 1.83 | 0.67 | 0.49 | 0.69 | 2.90 | 0.88 | 0.01 |
| 3.75 | 0.74 | 0.49 | 0.01 | 1.25 | 0.94 | 0.82 | 0.72 | 4.79 | 0.89 | 0 |
| 3.85 | 3.44 | 0.44 | 0.04 | 0.90 | 1.12 | 1.22 | 0.65 | 4.88 | 0.70 | 0.01 |
| 3.95 | 6.36 | 0.45 | 0.07 | 0.74 | 1.17 | 1.69 | 0.63 | 3.30 | 0.53 | 0.01 |
| 4.05 | 7.50 | 0.46 | 0.21 | 1.32 | 1.09 | 2.12 | 0.62 | 1.47 | 0.34 | 0.01 |
| 4.15 | 4.44 | 0.54 | 0.28 | 2.27 | 1.02 | 2.41 | 0.66 | 0.54 | 0.29 | 0.04 |
| 4.25 | 2.67 | 0.56 | 0.47 | 3.33 | 1.00 | 2.56 | 0.67 | 0.15 | 0.33 | 0.13 |
| 4.35 | 1.11 | 0.67 | 0.59 | 4.28 | 1.00 | 2.44 | 0.75 | 0.04 | 0.45 | 0.42 |
| 4.45 | 0.48 | 0.70 | 0.74 | 3.96 | 1.07 | 2.19 | 0.78 | 0.02 | 0.63 | 1.11 |
| 4.55 | 0.20 | 0.72 | 0.75 | 3.21 | 1.14 | 1.76 | 0.77 | 0.02 | 0.79 | 1.94 |
| 4.65 | 0.11 | 0.78 | 0.77 | 2.11 | 1.17 | 1.31 | 0.82 | 0.06 | 0.86 | 3.12 |
| 4.75 | 0.12 | 0.79 | 1.00 | 1.11 | 1.14 | 0.92 | 0.85 | 0.13 | 1.01 | 3.56 |
| 4.85 | 0.13 | 0.77 | 1.46 | 0.53 | 1.16 | 0.62 | 0.87 | 0.33 | 1.06 | 3.45 |
| 4.95 | 0.40 | 0.80 | 1.85 | 0.17 | 1.14 | 0.47 | 0.85 | 0.66 | 1.01 | 2.72 |
| 5.05 | 1.04 | 0.82 | 2.09 | 0.11 | 1.15 | 0.46 | 0.89 | 1.12 | 0.97 | 1.89 |
| 5.15 | 1.71 | 0.88 | 2.12 | 0.07 | 1.14 | 0.51 | 0.89 | 1.68 | 0.99 | 1.44 |
| 5.25 | 2.58 | 0.91 | 1.82 | 0.14 | 1.17 | 0.64 | 0.86 | 2.25 | 0.92 | 1.64 |
| 5.35 | 3.76 | 0.92 | 1.35 | 0.29 | 1.15 | 0.77 | 0.85 | 2.75 | 0.95 | 2.08 |
| 5.45 | 4.26 | 0.89 | 0.98 | 0.53 | 1.16 | 1.03 | 0.84 | 2.91 | 1.00 | 2.69 |
| 5.55 | 4.48 | 0.94 | 0.70 | 0.97 | 1.14 | 1.29 | 0.84 | 2.59 | 1.05 | 2.70 |
| 5.65 | 4.01 | 0.88 | 0.71 | 1.42 | 1.09 | 1.55 | 0.83 | 2.17 | 1.09 | 2.16 |
| 5.75 | 2.74 | 0.87 | 0.83 | 1.67 | 1.08 | 1.63 | 0.85 | 1.38 | 1.07 | 1.45 |
| 5.85 | 1.95 | 0.88 | 0.97 | 1.96 | 1.03 | 1.58 | 0.89 | 0.86 | 1.04 | 0.83 |
| 5.95 | 1.17 | 0.88 | 0.92 | 1.86 | 1.02 | 1.33 | 0.92 | 0.49 | 0.93 | 0.43 |

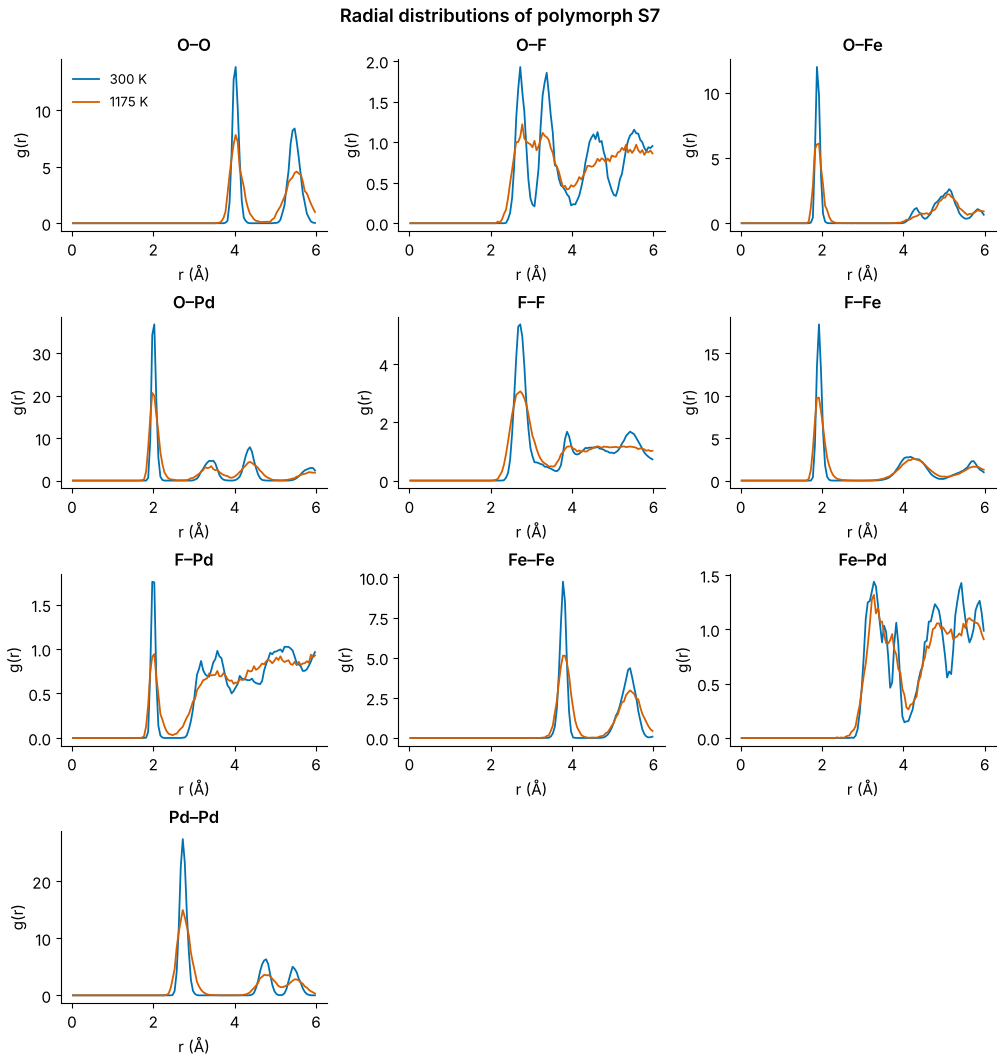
The radial distribution of each pair of elements in polymorph S7, at 300 and 1175 K.

The number of neighbours is the integral of 4πr²ρ g(r) out to the minimum after the first peak, on the finer steps. A peak under 0.8 doesn't count, and a pair is left out unless g(r), smoothed, then falls to under 1 and under 0.6 of the peak within the range gathered.

| T (K) | Pair | Peak (Å) | Height | Minimum (Å) | Of the second round the first | Of the first round the second |
| --- | --- | --- | --- | --- | --- | --- |
| 300 | O–O | 4.03 | 13.8 | 4.50 | 3.00 | 3.00 |
| 525 | O–O | 4.03 | 10.8 | 4.70 | 3.00 | 3.00 |
| 750 | O–O | 4.03 | 9.7 | 4.75 | 3.00 | 3.00 |
| 950 | O–O | 4.03 | 8.8 | 4.75 | 3.00 | 3.00 |
| 1175 | O–O | 4.03 | 7.8 | 4.75 | 3.01 | 3.01 |
| 300 | O–F | 2.73 | 1.9 | 3.05 | 2.03 | 0.29 |
| 525 | O–F | 2.68 | 1.5 | 3.05 | 2.04 | 0.29 |
| 750 | O–F | 2.78 | 1.4 | 3.05 | 2.08 | 0.30 |
| 950 | O–F | 2.78 | 1.3 | 3.95 | 6.13 | 0.88 |
| 1175 | O–F | 2.78 | 1.2 | 3.90 | 5.93 | 0.85 |
| 300 | O–Fe | 1.88 | 12.0 | 2.30 | 1.00 | 0.40 |
| 525 | O–Fe | 1.88 | 9.8 | 2.35 | 1.00 | 0.40 |
| 750 | O–Fe | 1.88 | 8.0 | 2.55 | 1.00 | 0.40 |
| 950 | O–Fe | 1.88 | 7.2 | 2.60 | 1.00 | 0.40 |
| 1175 | O–Fe | 1.93 | 6.1 | 3.00 | 1.00 | 0.40 |
| 300 | O–Pd | 2.02 | 36.7 | 2.40 | 3.00 | 1.50 |
| 525 | O–Pd | 2.02 | 29.1 | 2.60 | 3.00 | 1.50 |
| 750 | O–Pd | 2.02 | 26.0 | 2.70 | 3.00 | 1.50 |
| 950 | O–Pd | 2.02 | 23.2 | 2.70 | 2.99 | 1.50 |
| 1175 | O–Pd | 1.98 | 20.6 | 2.70 | 2.99 | 1.49 |
| 300 | F–F | 2.73 | 5.4 | 3.60 | 7.92 | 7.92 |
| 525 | F–F | 2.73 | 4.5 | 3.55 | 7.65 | 7.65 |
| 750 | F–F | 2.73 | 3.8 | 3.45 | 7.24 | 7.24 |
| 950 | F–F | 2.68 | 3.4 | 3.45 | 7.23 | 7.23 |
| 1175 | F–F | 2.73 | 3.1 | 3.50 | 7.40 | 7.40 |
| 300 | F–Fe | 1.93 | 18.4 | 2.45 | 1.86 | 5.20 |
| 525 | F–Fe | 1.93 | 14.7 | 2.75 | 1.86 | 5.20 |
| 750 | F–Fe | 1.93 | 12.5 | 2.85 | 1.86 | 5.20 |
| 950 | F–Fe | 1.93 | 11.2 | 2.85 | 1.86 | 5.20 |
| 1175 | F–Fe | 1.93 | 9.8 | 2.90 | 1.86 | 5.20 |
| 300 | F–Pd | 1.98 | 1.8 | 2.40 | 0.14 | 0.50 |
| 525 | F–Pd | 1.98 | 1.5 | 2.50 | 0.14 | 0.50 |
| 750 | F–Pd | 1.98 | 1.2 | 2.50 | 0.14 | 0.50 |
| 950 | F–Pd | 1.98 | 1.1 | 2.50 | 0.14 | 0.50 |
| 1175 | F–Pd | 2.02 | 0.9 | 2.50 | 0.14 | 0.50 |
| 300 | Fe–Fe | 3.78 | 9.7 | 4.25 | 4.80 | 4.80 |
| 525 | Fe–Fe | 3.78 | 7.9 | 4.35 | 4.80 | 4.80 |
| 750 | Fe–Fe | 3.78 | 6.7 | 4.50 | 4.80 | 4.80 |
| 950 | Fe–Fe | 3.83 | 5.9 | 4.45 | 4.80 | 4.80 |
| 1175 | Fe–Fe | 3.78 | 5.1 | 4.50 | 4.80 | 4.80 |
| 300 | Fe–Pd | 3.28 | 1.4 | 4.10 | 1.64 | 2.05 |
| 525 | Fe–Pd | 3.28 | 1.6 | 4.15 | 1.66 | 2.07 |
| 750 | Fe–Pd | 3.28 | 1.5 | 4.15 | 1.63 | 2.04 |
| 950 | Fe–Pd | 3.28 | 1.4 | 4.15 | 1.63 | 2.04 |
| 1175 | Fe–Pd | 3.28 | 1.3 | 4.15 | 1.64 | 2.05 |
| 300 | Pd–Pd | 2.73 | 27.4 | 3.25 | 6.00 | 6.00 |
| 525 | Pd–Pd | 2.73 | 21.6 | 3.35 | 6.00 | 6.00 |
| 750 | Pd–Pd | 2.73 | 18.3 | 3.55 | 6.00 | 6.00 |
| 950 | Pd–Pd | 2.78 | 16.4 | 3.60 | 6.00 | 6.00 |
| 1175 | Pd–Pd | 2.73 | 15.0 | 3.80 | 6.00 | 6.00 |

### Vibrational spectra

Each element's spectrum is the power of the Fourier transform of its velocities, in overlapping windows of 4 ps, with the frequencies corrected for the time step. For comparison the 1350 harmonic modes of the same box were found at 0 K by finite displacements, up to 20.1 THz, and none is imaginary beyond 0.3i THz. The difference between the two is from expansion and anharmonic motion.

The spectrum of O in 1/THz, smoothed by a Gaussian of σ = 0.30 THz, up to 22.8 THz and without the empty rows:

| THz | Harmonic | 300 K | 525 K | 750 K | 950 K | 1175 K |
| --- | --- | --- | --- | --- | --- | --- |
| 0.25 | 0.001 | 0.001 | 0.001 | 0.001 | 0.000 | 0.001 |
| 0.75 | 0.003 | 0.003 | 0.003 | 0.003 | 0.003 | 0.003 |
| 1.25 | 0.011 | 0.011 | 0.011 | 0.012 | 0.013 | 0.013 |
| 1.75 | 0.021 | 0.018 | 0.018 | 0.021 | 0.020 | 0.019 |
| 2.25 | 0.017 | 0.016 | 0.016 | 0.020 | 0.019 | 0.018 |
| 2.75 | 0.016 | 0.018 | 0.018 | 0.019 | 0.020 | 0.020 |
| 3.25 | 0.017 | 0.018 | 0.020 | 0.020 | 0.023 | 0.021 |
| 3.75 | 0.020 | 0.018 | 0.018 | 0.018 | 0.019 | 0.018 |
| 4.25 | 0.013 | 0.012 | 0.013 | 0.013 | 0.015 | 0.015 |
| 4.75 | 0.010 | 0.010 | 0.011 | 0.011 | 0.013 | 0.015 |
| 5.25 | 0.009 | 0.010 | 0.010 | 0.011 | 0.013 | 0.015 |
| 5.75 | 0.010 | 0.011 | 0.012 | 0.013 | 0.014 | 0.015 |
| 6.25 | 0.012 | 0.011 | 0.012 | 0.012 | 0.014 | 0.015 |
| 6.75 | 0.010 | 0.010 | 0.011 | 0.012 | 0.014 | 0.015 |
| 7.25 | 0.009 | 0.009 | 0.010 | 0.011 | 0.013 | 0.015 |
| 7.75 | 0.009 | 0.009 | 0.010 | 0.010 | 0.012 | 0.015 |
| 8.25 | 0.007 | 0.007 | 0.008 | 0.010 | 0.012 | 0.015 |
| 8.75 | 0.006 | 0.006 | 0.008 | 0.009 | 0.013 | 0.017 |
| 9.25 | 0.005 | 0.006 | 0.008 | 0.010 | 0.014 | 0.019 |
| 9.75 | 0.003 | 0.006 | 0.009 | 0.012 | 0.017 | 0.022 |
| 10.25 | 0.004 | 0.006 | 0.009 | 0.014 | 0.020 | 0.029 |
| 10.75 | 0.004 | 0.007 | 0.012 | 0.019 | 0.028 | 0.041 |
| 11.25 | 0.003 | 0.008 | 0.017 | 0.028 | 0.043 | 0.060 |
| 11.75 | 0.002 | 0.012 | 0.030 | 0.050 | 0.068 | 0.089 |
| 12.25 | 0.006 | 0.031 | 0.072 | 0.101 | 0.110 | 0.122 |
| 12.75 | 0.047 | 0.113 | 0.146 | 0.154 | 0.146 | 0.146 |
| 13.25 | 0.170 | 0.197 | 0.169 | 0.167 | 0.160 | 0.155 |
| 13.75 | 0.205 | 0.193 | 0.162 | 0.183 | 0.171 | 0.153 |
| 14.25 | 0.178 | 0.184 | 0.178 | 0.180 | 0.161 | 0.121 |
| 14.75 | 0.203 | 0.205 | 0.175 | 0.133 | 0.115 | 0.086 |
| 15.25 | 0.236 | 0.152 | 0.109 | 0.078 | 0.073 | 0.064 |
| 15.75 | 0.126 | 0.059 | 0.053 | 0.047 | 0.049 | 0.053 |
| 16.25 | 0.026 | 0.024 | 0.033 | 0.038 | 0.042 | 0.051 |
| 16.75 | 0.001 | 0.016 | 0.030 | 0.039 | 0.043 | 0.054 |
| 17.25 | 0.001 | 0.018 | 0.038 | 0.052 | 0.053 | 0.061 |
| 17.75 | 0.004 | 0.032 | 0.064 | 0.077 | 0.068 | 0.066 |
| 18.25 | 0.015 | 0.080 | 0.108 | 0.094 | 0.079 | 0.064 |
| 18.75 | 0.105 | 0.150 | 0.124 | 0.082 | 0.067 | 0.051 |
| 19.25 | 0.228 | 0.144 | 0.085 | 0.055 | 0.046 | 0.039 |
| 19.75 | 0.175 | 0.071 | 0.043 | 0.034 | 0.033 | 0.031 |
| 20.25 | 0.051 | 0.025 | 0.024 | 0.022 | 0.024 | 0.023 |
| 20.75 | 0.002 | 0.013 | 0.016 | 0.016 | 0.017 | 0.018 |
| 21.25 | 0.000 | 0.009 | 0.012 | 0.012 | 0.014 | 0.014 |
| 21.75 | 0.000 | 0.007 | 0.009 | 0.009 | 0.011 | 0.012 |
| 22.25 | 0.000 | 0.005 | 0.007 | 0.008 | 0.009 | 0.010 |
| 22.75 | 0.000 | 0.004 | 0.006 | 0.007 | 0.008 | 0.009 |

The spectrum of F in 1/THz, smoothed by a Gaussian of σ = 0.30 THz, up to 22.8 THz and without the empty rows:

| THz | Harmonic | 300 K | 525 K | 750 K | 950 K | 1175 K |
| --- | --- | --- | --- | --- | --- | --- |
| 0.25 | 0.002 | 0.001 | 0.002 | 0.003 | 0.002 | 0.002 |
| 0.75 | 0.005 | 0.006 | 0.008 | 0.012 | 0.010 | 0.010 |
| 1.25 | 0.014 | 0.017 | 0.021 | 0.028 | 0.027 | 0.027 |
| 1.75 | 0.033 | 0.038 | 0.041 | 0.047 | 0.047 | 0.050 |
| 2.25 | 0.055 | 0.065 | 0.066 | 0.067 | 0.070 | 0.073 |
| 2.75 | 0.078 | 0.086 | 0.086 | 0.083 | 0.085 | 0.086 |
| 3.25 | 0.084 | 0.083 | 0.084 | 0.083 | 0.084 | 0.086 |
| 3.75 | 0.084 | 0.084 | 0.087 | 0.087 | 0.087 | 0.087 |
| 4.25 | 0.096 | 0.093 | 0.096 | 0.092 | 0.096 | 0.091 |
| 4.75 | 0.095 | 0.096 | 0.100 | 0.100 | 0.102 | 0.097 |
| 5.25 | 0.104 | 0.106 | 0.106 | 0.106 | 0.105 | 0.100 |
| 5.75 | 0.113 | 0.110 | 0.108 | 0.106 | 0.108 | 0.103 |
| 6.25 | 0.113 | 0.106 | 0.106 | 0.107 | 0.107 | 0.105 |
| 6.75 | 0.106 | 0.103 | 0.104 | 0.104 | 0.103 | 0.101 |
| 7.25 | 0.096 | 0.096 | 0.097 | 0.093 | 0.094 | 0.093 |
| 7.75 | 0.069 | 0.077 | 0.077 | 0.076 | 0.077 | 0.079 |
| 8.25 | 0.060 | 0.062 | 0.060 | 0.059 | 0.060 | 0.064 |
| 8.75 | 0.052 | 0.043 | 0.044 | 0.043 | 0.047 | 0.049 |
| 9.25 | 0.028 | 0.032 | 0.034 | 0.035 | 0.037 | 0.039 |
| 9.75 | 0.026 | 0.030 | 0.030 | 0.030 | 0.031 | 0.034 |
| 10.25 | 0.030 | 0.030 | 0.026 | 0.026 | 0.028 | 0.031 |
| 10.75 | 0.029 | 0.026 | 0.022 | 0.025 | 0.027 | 0.030 |
| 11.25 | 0.020 | 0.022 | 0.021 | 0.025 | 0.027 | 0.030 |
| 11.75 | 0.015 | 0.022 | 0.023 | 0.028 | 0.029 | 0.033 |
| 12.25 | 0.019 | 0.022 | 0.027 | 0.032 | 0.032 | 0.035 |
| 12.75 | 0.022 | 0.029 | 0.034 | 0.037 | 0.037 | 0.037 |
| 13.25 | 0.037 | 0.042 | 0.042 | 0.043 | 0.041 | 0.041 |
| 13.75 | 0.053 | 0.053 | 0.050 | 0.048 | 0.044 | 0.043 |
| 14.25 | 0.062 | 0.059 | 0.054 | 0.049 | 0.044 | 0.042 |
| 14.75 | 0.069 | 0.058 | 0.056 | 0.047 | 0.043 | 0.040 |
| 15.25 | 0.075 | 0.063 | 0.054 | 0.044 | 0.039 | 0.036 |
| 15.75 | 0.086 | 0.052 | 0.039 | 0.034 | 0.032 | 0.030 |
| 16.25 | 0.032 | 0.024 | 0.024 | 0.026 | 0.026 | 0.026 |
| 16.75 | 0.002 | 0.014 | 0.020 | 0.024 | 0.024 | 0.024 |
| 17.25 | 0.003 | 0.018 | 0.022 | 0.024 | 0.023 | 0.022 |
| 17.75 | 0.022 | 0.026 | 0.025 | 0.024 | 0.022 | 0.020 |
| 18.25 | 0.040 | 0.031 | 0.025 | 0.022 | 0.020 | 0.018 |
| 18.75 | 0.042 | 0.028 | 0.021 | 0.018 | 0.016 | 0.015 |
| 19.25 | 0.020 | 0.016 | 0.015 | 0.013 | 0.012 | 0.011 |
| 19.75 | 0.005 | 0.008 | 0.009 | 0.010 | 0.009 | 0.009 |
| 20.25 | 0.001 | 0.004 | 0.006 | 0.007 | 0.007 | 0.007 |
| 20.75 | 0.000 | 0.003 | 0.005 | 0.005 | 0.006 | 0.006 |
| 21.25 | 0.000 | 0.002 | 0.004 | 0.004 | 0.005 | 0.005 |
| 21.75 | 0.000 | 0.002 | 0.003 | 0.003 | 0.004 | 0.004 |
| 22.25 | 0.000 | 0.001 | 0.002 | 0.003 | 0.003 | 0.004 |
| 22.75 | 0.000 | 0.001 | 0.002 | 0.002 | 0.003 | 0.003 |

The spectrum of Fe in 1/THz, smoothed by a Gaussian of σ = 0.30 THz, up to 22.8 THz and without the empty rows:

| THz | Harmonic | 300 K | 525 K | 750 K | 950 K | 1175 K |
| --- | --- | --- | --- | --- | --- | --- |
| 0.25 | 0.004 | 0.001 | 0.001 | 0.002 | 0.002 | 0.002 |
| 0.75 | 0.007 | 0.007 | 0.007 | 0.009 | 0.009 | 0.010 |
| 1.25 | 0.023 | 0.023 | 0.024 | 0.028 | 0.030 | 0.031 |
| 1.75 | 0.057 | 0.052 | 0.051 | 0.057 | 0.060 | 0.061 |
| 2.25 | 0.078 | 0.075 | 0.071 | 0.070 | 0.074 | 0.075 |
| 2.75 | 0.079 | 0.082 | 0.078 | 0.075 | 0.077 | 0.080 |
| 3.25 | 0.071 | 0.069 | 0.070 | 0.073 | 0.075 | 0.079 |
| 3.75 | 0.058 | 0.062 | 0.067 | 0.069 | 0.072 | 0.078 |
| 4.25 | 0.066 | 0.066 | 0.070 | 0.070 | 0.074 | 0.080 |
| 4.75 | 0.069 | 0.070 | 0.074 | 0.077 | 0.079 | 0.084 |
| 5.25 | 0.080 | 0.079 | 0.082 | 0.085 | 0.089 | 0.090 |
| 5.75 | 0.094 | 0.091 | 0.093 | 0.093 | 0.098 | 0.096 |
| 6.25 | 0.100 | 0.096 | 0.097 | 0.102 | 0.103 | 0.104 |
| 6.75 | 0.086 | 0.088 | 0.095 | 0.102 | 0.103 | 0.104 |
| 7.25 | 0.065 | 0.079 | 0.090 | 0.095 | 0.095 | 0.096 |
| 7.75 | 0.056 | 0.074 | 0.080 | 0.086 | 0.086 | 0.089 |
| 8.25 | 0.067 | 0.074 | 0.079 | 0.080 | 0.081 | 0.085 |
| 8.75 | 0.068 | 0.073 | 0.079 | 0.080 | 0.082 | 0.082 |
| 9.25 | 0.064 | 0.078 | 0.086 | 0.089 | 0.085 | 0.083 |
| 9.75 | 0.071 | 0.091 | 0.096 | 0.098 | 0.089 | 0.083 |
| 10.25 | 0.099 | 0.109 | 0.103 | 0.095 | 0.087 | 0.075 |
| 10.75 | 0.121 | 0.118 | 0.099 | 0.084 | 0.076 | 0.063 |
| 11.25 | 0.130 | 0.105 | 0.082 | 0.066 | 0.061 | 0.052 |
| 11.75 | 0.108 | 0.072 | 0.055 | 0.045 | 0.044 | 0.041 |
| 12.25 | 0.051 | 0.032 | 0.031 | 0.031 | 0.031 | 0.032 |
| 12.75 | 0.008 | 0.019 | 0.023 | 0.025 | 0.026 | 0.027 |
| 13.25 | 0.013 | 0.020 | 0.022 | 0.023 | 0.023 | 0.025 |
| 13.75 | 0.021 | 0.022 | 0.023 | 0.022 | 0.022 | 0.023 |
| 14.25 | 0.024 | 0.022 | 0.022 | 0.021 | 0.020 | 0.021 |
| 14.75 | 0.025 | 0.023 | 0.023 | 0.021 | 0.020 | 0.019 |
| 15.25 | 0.030 | 0.026 | 0.023 | 0.019 | 0.018 | 0.017 |
| 15.75 | 0.037 | 0.022 | 0.017 | 0.015 | 0.015 | 0.014 |
| 16.25 | 0.014 | 0.011 | 0.011 | 0.012 | 0.012 | 0.012 |
| 16.75 | 0.001 | 0.006 | 0.009 | 0.011 | 0.011 | 0.011 |
| 17.25 | 0.001 | 0.007 | 0.009 | 0.010 | 0.010 | 0.010 |
| 17.75 | 0.009 | 0.010 | 0.010 | 0.010 | 0.010 | 0.009 |
| 18.25 | 0.014 | 0.012 | 0.010 | 0.009 | 0.009 | 0.008 |
| 18.75 | 0.015 | 0.012 | 0.009 | 0.008 | 0.007 | 0.007 |
| 19.25 | 0.010 | 0.008 | 0.006 | 0.006 | 0.006 | 0.006 |
| 19.75 | 0.004 | 0.004 | 0.004 | 0.004 | 0.004 | 0.005 |
| 20.25 | 0.001 | 0.002 | 0.003 | 0.003 | 0.004 | 0.004 |
| 20.75 | 0.000 | 0.001 | 0.002 | 0.003 | 0.003 | 0.003 |
| 21.25 | 0.000 | 0.001 | 0.002 | 0.002 | 0.002 | 0.003 |
| 21.75 | 0.000 | 0.001 | 0.001 | 0.002 | 0.002 | 0.002 |
| 22.25 | 0.000 | 0.001 | 0.001 | 0.001 | 0.002 | 0.002 |
| 22.75 | 0.000 | 0.001 | 0.001 | 0.001 | 0.001 | 0.002 |

The spectrum of Pd in 1/THz, smoothed by a Gaussian of σ = 0.30 THz, up to 22.8 THz and without the empty rows:

| THz | Harmonic | 300 K | 525 K | 750 K | 950 K | 1175 K |
| --- | --- | --- | --- | --- | --- | --- |
| 0.25 | 0.009 | 0.004 | 0.004 | 0.005 | 0.004 | 0.006 |
| 0.75 | 0.017 | 0.021 | 0.018 | 0.023 | 0.022 | 0.028 |
| 1.25 | 0.061 | 0.065 | 0.065 | 0.077 | 0.081 | 0.093 |
| 1.75 | 0.113 | 0.106 | 0.106 | 0.124 | 0.126 | 0.140 |
| 2.25 | 0.093 | 0.105 | 0.112 | 0.133 | 0.145 | 0.169 |
| 2.75 | 0.127 | 0.168 | 0.190 | 0.217 | 0.225 | 0.235 |
| 3.25 | 0.243 | 0.256 | 0.274 | 0.266 | 0.248 | 0.225 |
| 3.75 | 0.245 | 0.212 | 0.199 | 0.181 | 0.176 | 0.166 |
| 4.25 | 0.143 | 0.147 | 0.142 | 0.134 | 0.147 | 0.143 |
| 4.75 | 0.124 | 0.127 | 0.126 | 0.117 | 0.125 | 0.124 |
| 5.25 | 0.103 | 0.105 | 0.107 | 0.103 | 0.106 | 0.116 |
| 5.75 | 0.102 | 0.113 | 0.116 | 0.118 | 0.113 | 0.116 |
| 6.25 | 0.116 | 0.127 | 0.122 | 0.121 | 0.115 | 0.105 |
| 6.75 | 0.124 | 0.122 | 0.115 | 0.103 | 0.093 | 0.080 |
| 7.25 | 0.109 | 0.090 | 0.083 | 0.068 | 0.062 | 0.053 |
| 7.75 | 0.075 | 0.054 | 0.051 | 0.041 | 0.039 | 0.033 |
| 8.25 | 0.039 | 0.029 | 0.026 | 0.023 | 0.023 | 0.020 |
| 8.75 | 0.018 | 0.015 | 0.014 | 0.013 | 0.014 | 0.013 |
| 9.25 | 0.007 | 0.008 | 0.009 | 0.008 | 0.009 | 0.009 |
| 9.75 | 0.004 | 0.005 | 0.006 | 0.006 | 0.007 | 0.008 |
| 10.25 | 0.003 | 0.004 | 0.004 | 0.005 | 0.006 | 0.006 |
| 10.75 | 0.003 | 0.003 | 0.003 | 0.004 | 0.005 | 0.006 |
| 11.25 | 0.002 | 0.002 | 0.003 | 0.004 | 0.005 | 0.006 |
| 11.75 | 0.001 | 0.002 | 0.003 | 0.005 | 0.006 | 0.008 |
| 12.25 | 0.001 | 0.002 | 0.005 | 0.007 | 0.008 | 0.009 |
| 12.75 | 0.002 | 0.007 | 0.009 | 0.010 | 0.010 | 0.011 |
| 13.25 | 0.009 | 0.012 | 0.010 | 0.012 | 0.012 | 0.013 |
| 13.75 | 0.010 | 0.013 | 0.013 | 0.016 | 0.015 | 0.013 |
| 14.25 | 0.013 | 0.020 | 0.018 | 0.017 | 0.014 | 0.010 |
| 14.75 | 0.027 | 0.022 | 0.017 | 0.012 | 0.010 | 0.007 |
| 15.25 | 0.027 | 0.014 | 0.010 | 0.006 | 0.006 | 0.005 |
| 15.75 | 0.013 | 0.005 | 0.004 | 0.004 | 0.004 | 0.004 |
| 16.25 | 0.003 | 0.002 | 0.002 | 0.002 | 0.002 | 0.003 |
| 16.75 | 0.000 | 0.001 | 0.001 | 0.002 | 0.002 | 0.002 |
| 17.25 | 0.000 | 0.001 | 0.001 | 0.002 | 0.002 | 0.002 |
| 17.75 | 0.000 | 0.001 | 0.001 | 0.002 | 0.002 | 0.002 |
| 18.25 | 0.000 | 0.001 | 0.002 | 0.002 | 0.002 | 0.002 |
| 18.75 | 0.001 | 0.002 | 0.002 | 0.002 | 0.001 | 0.001 |
| 19.25 | 0.003 | 0.003 | 0.002 | 0.001 | 0.001 | 0.001 |
| 19.75 | 0.003 | 0.001 | 0.001 | 0.001 | 0.001 | 0.001 |
| 20.25 | 0.001 | 0.001 | 0.000 | 0.000 | 0.001 | 0.001 |

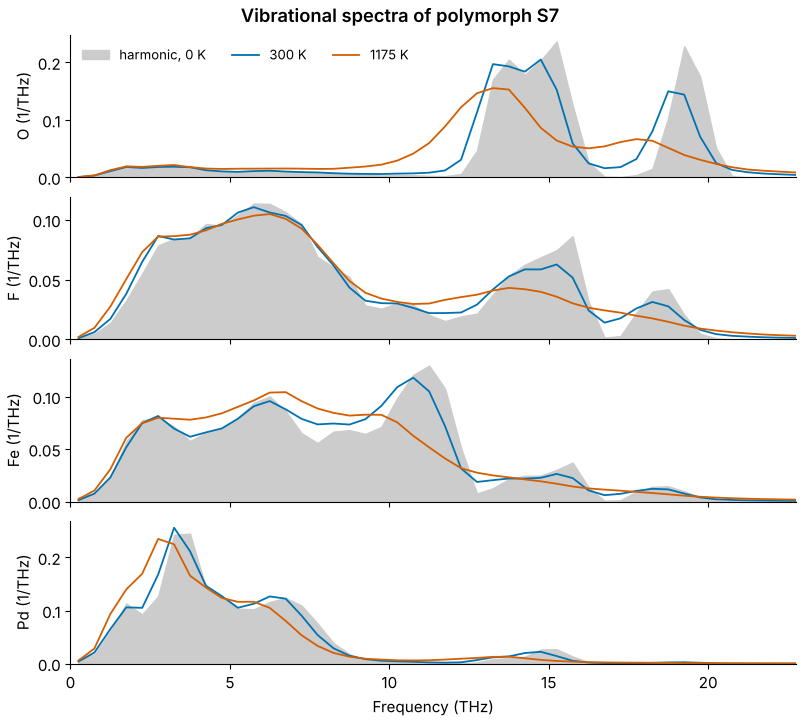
Each element's vibrational spectrum in polymorph S7, from its velocities at 300 and 1175 K, over the harmonic spectrum of the same box at 0 K (grey). Each curve has an area of 1.

Each element's mean frequency is the first moment of its spectrum before smoothing, from 0.2 THz to a quarter above the highest harmonic mode. Broad tails count in it, so it can rise while the peaks fall. The table has it in THz, with the error from the scatter between parts of the run, and its change from the harmonic one.

| Element | Harmonic | 300 K | 525 K | 750 K | 950 K | 1175 K |
| --- | --- | --- | --- | --- | --- | --- |
| O | 14.80 | 14.53 ± 0.04 (−1.9%) | 14.29 ± 0.04 (−3.5%) | 13.93 ± 0.08 (−5.9%) | 13.70 ± 0.07 (−7.4%) | 13.49 ± 0.03 (−8.9%) |
| F | 8.68 | 8.55 ± 0.06 (−1.6%) | 8.43 ± 0.05 (−2.9%) | 8.35 ± 0.03 (−3.8%) | 8.26 ± 0.01 (−4.9%) | 8.24 ± 0.02 (−5.1%) |
| Fe | 8.15 | 8.09 ± 0.02 (−0.7%) | 7.99 ± 0.02 (−1.9%) | 7.85 ± 0.03 (−3.7%) | 7.74 ± 0.02 (−5.1%) | 7.64 ± 0.03 (−6.2%) |
| Pd | 5.10 | 4.98 ± 0.05 (−2.3%) | 4.88 ± 0.02 (−4.2%) | 4.73 ± 0.04 (−7.2%) | 4.68 ± 0.05 (−8.2%) | 4.55 ± 0.02 (−10.7%) |

In the heating the potential warned, for 74% of the configurations, that its answers are less reliable.

In the runs beside the melt the potential warned, for 71% of the configurations, that its answers are less reliable.

In the runs at fixed temperatures the potential warned, for 93% of the configurations, that its answers are less reliable.

